# Simulated properties of K3AgSe2O6, polymorph S28

The nominal charges in K3AgSe2O6 are K +1, Ag +1, Se +4 and O -2. A structure search gave the polymorphs and their orderings their names. “The learned potential” is the interatomic potential of that search. Our DFT code, like VASP, is a plane-wave DFT code. These logs supplement a report on the compound, whose other calculations supply the inputs that aren't derived here.

S28, an ordered state, as relaxed in r²SCAN+rVV10 with no U, in fractional coordinates:
P1; a 6.046, b 6.833, c 15.679, α 91.8, β 99.9, γ 90.8
K 0.008 0.662 0.997
K 0.337 0.733 0.668
K 0.336 0.228 0.686
K 0.235 0.354 0.440
K 0.787 0.093 0.557
K 0.696 0.713 0.336
K 0.687 0.208 0.336
K 0.576 0.339 0.120
K 0.111 0.067 0.198
Ag 0.736 0.159 0.924
Ag 0.871 0.350 0.775
Ag 0.247 0.105 0.923
Se 0.887 0.861 0.771
Se 0.444 0.565 0.885
Se 0.235 0.876 0.447
Se 0.785 0.563 0.567
Se 0.558 0.859 0.102
Se 0.141 0.548 0.222
O 0.142 0.974 0.777
O 0.711 0.026 0.717
O 0.843 0.890 0.875
O 0.626 0.442 0.960
O 0.538 0.510 0.792
O 0.204 0.422 0.877
O 0.477 0.974 0.424
O 0.036 0.985 0.376
O 0.213 0.991 0.543
O 0.983 0.450 0.640
O 0.823 0.459 0.471
O 0.541 0.456 0.583
O 0.766 0.974 0.062
O 0.315 0.960 0.049
O 0.576 0.966 0.202
O 0.364 0.446 0.285
O 0.139 0.433 0.125
O 0.919 0.440 0.257
K has 6 to 8 O at 2.58–3.31 Å; Ag has 3 or 4 O at 2.12–2.52 Å; Se has 3 O at 1.69–1.72 Å.
By those neighbours, the K polyhedra share corners, edges and faces with one another and form sheets; the Ag polyhedra share corners with one another and form isolated groups; no two Se share an anion. All the bonds between cations and anions together form a three-dimensional network.

A calculation below may use another cell or other axes, or relax the structure again.

## Charges and bonding of K3AgSe2O6 in polymorph S28

It is one ordered structure, in space group P1.

Bader's analysis divides space at the surfaces across which the electron density has no gradient, so that each nucleus has a basin. The basins were found in the density of all electrons, rebuilt from the projector-augmented waves, with the weights of Yu and Trinkle in critic2. The smooth valence density was then added up in them, since a grid can't resolve the cusps at the nuclei.

The cell has 36 atoms, and these vectors in Å, which fix the axes x, y and z and all fractional coordinates: a₁ = (6.0455, 0.0018, 0.0151); a₂ = (-0.0926, 6.8325, -0.0034); a₃ = (-2.7275, -0.5122, 15.4312). The density is that of r²SCAN+rVV10 in VASP at 600 eV, on a 3×3×1 mesh of k-points, and is tabulated on a grid of 90×100×240 points.

```
       N       E                     dE             d eps       ncg     rms          rms(c)
DAV:   1    -0.368187594609E+03   -0.36819E+03   -0.69720E+00  2688   0.220E+01    0.310E+00
DAV:   2    -0.368002796316E+03    0.18480E+00   -0.20485E+00  2760   0.116E+01    0.192E+00
DAV:   3    -0.367940343495E+03    0.62453E-01   -0.38114E-01  3072   0.372E+00    0.114E+00
DAV:   4    -0.367900228432E+03    0.40115E-01   -0.98206E-02  2920   0.253E+00    0.540E-01
DAV:   5    -0.367868240989E+03    0.31987E-01   -0.41577E-02  3040   0.215E+00    0.288E-01
DAV:   6    -0.367866880842E+03    0.13601E-02   -0.46429E-02  2904   0.107E+00    0.308E-01
DAV:   7    -0.367865004193E+03    0.18766E-02   -0.72434E-03  2728   0.515E-01    0.185E-01
DAV:   8    -0.367863321428E+03    0.16828E-02   -0.59454E-03  2656   0.562E-01    0.108E-01
DAV:   9    -0.367863401844E+03   -0.80416E-04   -0.27532E-03  2736   0.238E-01    0.695E-02
DAV:  10    -0.367863378871E+03    0.22974E-04   -0.47643E-04  2816   0.886E-02    0.451E-02
DAV:  11    -0.367863385709E+03   -0.68388E-05   -0.44290E-05  1952   0.437E-02
   1 F= -.36786339E+03 E0= -.36786339E+03  d E =-.106593E-49
```

This is critic2's table, with the atoms in order of atomic number. Volumes are in bohr³, each of 0.14818 Å³. The last column has the valence electrons in each basin, and the columns cp, ncp and mult, which label the sites, aren't used. Nor are Pop and Lap, the sums of the whole density and its Laplacian, which the cusps spoil.

```
* Integrated atomic properties
# Integrable properties 1 to 4
# Id   cp   ncp   Name  Z   mult     Volume            Pop             Lap          electrons
  1    1    1      O    8   --   1.08752539E+02  9.11502926E+00  1.78782788E-01  7.13980385E+00
  2    2    2      O    8   --   1.06989460E+02  9.15494312E+00 -1.46101232E-01  7.14580398E+00
  3    3    3      O    8   --   9.66551888E+01  9.24391601E+00 -3.72573178E+00  7.09832515E+00
  4    4    4      O    8   --   9.98938819E+01  9.09432284E+00  6.29658336E-01  7.10893481E+00
  5    5    5      O    8   --   9.90894342E+01  9.14825567E+00  4.62417858E-03  7.13024005E+00
  6    6    6      O    8   --   1.01841270E+02  9.09035150E+00  3.42163941E-02  7.11780773E+00
  7    7    7      O    8   --   1.18584456E+02  9.20896396E+00  2.90847970E-03  7.19669122E+00
  8    8    8      O    8   --   1.18826939E+02  9.18084632E+00 -9.26473415E-02  7.18766868E+00
  9    9    9      O    8   --   1.20684819E+02  9.23574045E+00 -9.87040515E-02  7.19993220E+00
  10   10   10     O    8   --   1.07759581E+02  9.14795213E+00 -3.09823059E-01  7.16309266E+00
  11   11   11     O    8   --   1.19248472E+02  9.41054900E+00  2.75706806E-01  7.18917726E+00
  12   12   12     O    8   --   1.14737931E+02  9.17591932E+00 -4.17836810E-02  7.17961024E+00
  13   13   13     O    8   --   1.11786943E+02  9.16797943E+00  2.01146548E-02  7.14727780E+00
  14   14   14     O    8   --   1.06526263E+02  9.15183510E+00 -1.24124281E-01  7.13451030E+00
  15   15   15     O    8   --   1.19266803E+02  9.16789467E+00  2.28342961E-01  7.18910914E+00
  16   16   16     O    8   --   1.16574021E+02  9.16714938E+00  5.78298833E-02  7.19634527E+00
  17   17   17     O    8   --   1.25486463E+02  9.16368012E+00 -7.46726896E-01  7.17607005E+00
  18   18   18     O    8   --   1.16037559E+02  9.22385195E+00 -1.34893503E-02  7.20042447E+00
  19   19   19     K    19  --   1.27518758E+02  1.78998930E+01  2.08567420E-01  8.14560552E+00
  20   20   20     K    19  --   1.28187402E+02  1.78129972E+01 -2.70057903E-01  8.15062358E+00
  21   21   21     K    19  --   1.22140278E+02  1.78489975E+01 -6.17695058E-02  8.14056286E+00
  22   22   22     K    19  --   1.34232892E+02  1.75803394E+01 -7.24402984E-02  8.14373266E+00
  23   23   23     K    19  --   1.31766307E+02  1.78002297E+01  8.86312866E-02  8.14909788E+00
  24   24   24     K    19  --   1.28783572E+02  1.74662124E+01 -8.03296096E-02  8.15084721E+00
  25   25   25     K    19  --   1.19373118E+02  1.84143814E+01  1.49610566E-01  8.14356369E+00
  26   26   26     K    19  --   1.32133424E+02  1.91140868E+01 -2.99361173E-01  8.14436395E+00
  27   27   27     K    19  --   1.37225646E+02  1.77239408E+01  3.46445424E-02  8.13756867E+00
  28   28   28     Se   34  --   1.06528764E+02  3.71883826E+01  3.39605287E+00  4.07668060E+00
  29   29   29     Se   34  --   1.14519585E+02  3.05719533E+01  3.63064114E-02  4.07181107E+00
  30   30   30     Se   34  --   1.23430956E+02  3.08701795E+01  6.05828095E-02  4.12468707E+00
  31   31   31     Se   34  --   1.21576396E+02  3.09340910E+01 -7.38919168E-02  4.13443848E+00
  32   32   32     Se   34  --   1.21773420E+02  3.10496460E+01  1.01314195E-01  4.13096470E+00
  33   33   33     Se   34  --   1.25870034E+02  3.08445547E+01  7.88066253E-03  4.13437247E+00
  34   34   34     Ag   47  --   1.42900674E+02  4.61018716E+01 -8.22299843E-01  1.83903677E+01
  35   35   35     Ag   47  --   1.32764503E+02  4.51670690E+01  5.53048033E-01  1.83573492E+01
  36   36   36     Ag   47  --   1.43789083E+02  4.45544529E+01  9.10458634E-01  1.83725372E+01
------------------------------------------------------------------------------------------------
  Sum                            4.30325683E+03  6.54192459E+02  3.54971608E-12  2.81999999E+02
```

critic2 took 7.4 s, reading the grids included, with 16 threads (AMD EPYC).

The basins hold 282.000 of the cell's 282 valence electrons, and fill 637.68 of its 637.68 Å³. An atom's charge is the valence count that the calculation gives it, less the electrons N in its basin. Its radius is that of a sphere of the basin's volume.

| Site | Atoms | Fractional position | Valence | N | Charge (e) | Volume (Å³) | Radius (Å) |
| --- | --- | --- | --- | --- | --- | --- | --- |
| K1 | 1 | 0.008 0.662 0.997 | 9 | 8.146 | +0.854 | 18.90 | 1.65 |
| K2 | 1 | 0.337 0.733 0.668 | 9 | 8.151 | +0.849 | 19.00 | 1.66 |
| K3 | 1 | 0.336 0.228 0.686 | 9 | 8.141 | +0.859 | 18.10 | 1.63 |
| K4 | 1 | 0.235 0.354 0.440 | 9 | 8.144 | +0.856 | 19.89 | 1.68 |
| K5 | 1 | 0.787 0.093 0.557 | 9 | 8.149 | +0.851 | 19.53 | 1.67 |
| K6 | 1 | 0.696 0.713 0.336 | 9 | 8.151 | +0.849 | 19.08 | 1.66 |
| K7 | 1 | 0.687 0.208 0.336 | 9 | 8.144 | +0.856 | 17.69 | 1.62 |
| K8 | 1 | 0.576 0.339 0.120 | 9 | 8.144 | +0.856 | 19.58 | 1.67 |
| K9 | 1 | 0.111 0.067 0.198 | 9 | 8.138 | +0.862 | 20.33 | 1.69 |
| Ag1 | 1 | 0.736 0.159 0.924 | 19 | 18.390 | +0.610 | 21.18 | 1.72 |
| Ag2 | 1 | 0.871 0.350 0.775 | 19 | 18.357 | +0.643 | 19.67 | 1.67 |
| Ag3 | 1 | 0.247 0.105 0.923 | 19 | 18.372 | +0.628 | 21.31 | 1.72 |
| Se1 | 1 | 0.887 0.861 0.771 | 6 | 4.077 | +1.923 | 15.79 | 1.56 |
| Se2 | 1 | 0.444 0.565 0.885 | 6 | 4.072 | +1.928 | 16.97 | 1.59 |
| Se3 | 1 | 0.235 0.876 0.447 | 6 | 4.125 | +1.875 | 18.29 | 1.63 |
| Se4 | 1 | 0.785 0.563 0.567 | 6 | 4.134 | +1.866 | 18.02 | 1.63 |
| Se5 | 1 | 0.558 0.859 0.102 | 6 | 4.131 | +1.869 | 18.04 | 1.63 |
| Se6 | 1 | 0.141 0.548 0.222 | 6 | 4.134 | +1.866 | 18.65 | 1.65 |
| O1 | 1 | 0.142 0.974 0.777 | 6 | 7.140 | -1.140 | 16.12 | 1.57 |
| O2 | 1 | 0.711 0.026 0.717 | 6 | 7.146 | -1.146 | 15.85 | 1.56 |
| O3 | 1 | 0.843 0.890 0.875 | 6 | 7.098 | -1.098 | 14.32 | 1.51 |
| O4 | 1 | 0.626 0.442 0.960 | 6 | 7.109 | -1.109 | 14.80 | 1.52 |
| O5 | 1 | 0.538 0.510 0.792 | 6 | 7.130 | -1.130 | 14.68 | 1.52 |
| O6 | 1 | 0.204 0.422 0.877 | 6 | 7.118 | -1.118 | 15.09 | 1.53 |
| O7 | 1 | 0.477 0.974 0.424 | 6 | 7.197 | -1.197 | 17.57 | 1.61 |
| O8 | 1 | 0.036 0.985 0.376 | 6 | 7.188 | -1.188 | 17.61 | 1.61 |
| O9 | 1 | 0.213 0.991 0.543 | 6 | 7.200 | -1.200 | 17.88 | 1.62 |
| O10 | 1 | 0.983 0.450 0.640 | 6 | 7.163 | -1.163 | 15.97 | 1.56 |
| O11 | 1 | 0.823 0.459 0.471 | 6 | 7.189 | -1.189 | 17.67 | 1.62 |
| O12 | 1 | 0.541 0.456 0.583 | 6 | 7.180 | -1.180 | 17.00 | 1.60 |
| O13 | 1 | 0.766 0.974 0.062 | 6 | 7.147 | -1.147 | 16.57 | 1.58 |
| O14 | 1 | 0.315 0.960 0.049 | 6 | 7.135 | -1.135 | 15.79 | 1.56 |
| O15 | 1 | 0.576 0.966 0.202 | 6 | 7.189 | -1.189 | 17.67 | 1.62 |
| O16 | 1 | 0.364 0.446 0.285 | 6 | 7.196 | -1.196 | 17.27 | 1.60 |
| O17 | 1 | 0.139 0.433 0.125 | 6 | 7.176 | -1.176 | 18.60 | 1.64 |
| O18 | 1 | 0.919 0.440 0.257 | 6 | 7.200 | -1.200 | 17.20 | 1.60 |

For an error bar the charges were found again in r²SCAN with lighter settings: 500 eV, a 2×2×1 mesh, a grid of 72×90×192 points and no rVV10.

```
* Integrated atomic properties
# Integrable properties 1 to 4
# Id   cp   ncp   Name  Z   mult     Volume            Pop             Lap          electrons
  1    1    1      O    8   --   1.08307599E+02  9.13367022E+00 -4.11882530E-01  7.13645070E+00
  2    2    2      O    8   --   1.06762531E+02  9.13246267E+00 -1.97044064E-01  7.14510818E+00
  3    3    3      O    8   --   9.67447096E+01  9.15092141E+00  1.22620594E+00  7.09668829E+00
  4    4    4      O    8   --   9.98900985E+01  9.10530317E+00 -1.05999528E-01  7.10955626E+00
  5    5    5      O    8   --   9.87035601E+01  9.24913550E+00 -8.35411999E-01  7.12692865E+00
  6    6    6      O    8   --   1.01765798E+02  9.08480824E+00 -3.12381997E-01  7.11827991E+00
  7    7    7      O    8   --   1.17853467E+02  9.11448941E+00 -3.71541237E-01  7.19253092E+00
  8    8    8      O    8   --   1.18230927E+02  9.13874031E+00 -2.53803390E+00  7.18418895E+00
  9    9    9      O    8   --   1.20083009E+02  9.18288756E+00  5.07950404E-01  7.19661022E+00
  10   10   10     O    8   --   1.07256433E+02  9.15316935E+00 -8.06612526E-01  7.16033127E+00
  11   11   11     O    8   --   1.18528359E+02  9.13971052E+00  6.09130217E-03  7.18519128E+00
  12   12   12     O    8   --   1.14167178E+02  9.55836451E+00 -6.70088837E-01  7.17603274E+00
  13   13   13     O    8   --   1.11115242E+02  9.20182147E+00 -3.43765118E-01  7.14401822E+00
  14   14   14     O    8   --   1.06032229E+02  9.05522593E+00  1.34319167E-01  7.13261500E+00
  15   15   15     O    8   --   1.18612709E+02  9.16744462E+00  1.03943781E+00  7.18531035E+00
  16   16   16     O    8   --   1.15829573E+02  9.19624124E+00 -6.25402708E-02  7.19251642E+00
  17   17   17     O    8   --   1.24776093E+02  9.65054893E+00 -4.75902206E-01  7.17206827E+00
  18   18   18     O    8   --   1.15385651E+02  9.16208765E+00 -2.65563678E-02  7.19697657E+00
  19   19   19     K    19  --   1.27723449E+02  1.70317970E+01 -5.37053615E-03  8.14548677E+00
  20   20   20     K    19  --   1.28345938E+02  1.89201718E+01  8.09777232E-01  8.15011418E+00
  21   21   21     K    19  --   1.22271527E+02  1.73277991E+01  8.33474211E-02  8.14037934E+00
  22   22   22     K    19  --   1.34529789E+02  1.78206193E+01  4.88768584E-01  8.14312113E+00
  23   23   23     K    19  --   1.32060159E+02  1.75699057E+01  2.66841141E-01  8.14896571E+00
  24   24   24     K    19  --   1.29241840E+02  1.77888104E+01 -2.85756674E-01  8.15130244E+00
  25   25   25     K    19  --   1.19626136E+02  1.71038809E+01  2.51107774E-01  8.14400077E+00
  26   26   26     K    19  --   1.32246509E+02  1.72968784E+01 -5.31232826E-02  8.14332579E+00
  27   27   27     K    19  --   1.37489596E+02  2.78620553E+01  3.11622168E+00  8.13649950E+00
  28   28   28     Se   34  --   1.07560233E+02  3.09610185E+01 -1.22271974E+00  4.08663489E+00
  29   29   29     Se   34  --   1.15363150E+02  4.37329749E+01  4.59129670E-01  4.08015757E+00
  30   30   30     Se   34  --   1.24833692E+02  3.61188821E+01 -4.83654061E-01  4.13618634E+00
  31   31   31     Se   34  --   1.22797189E+02  3.05176427E+01 -1.34485382E-01  4.14521078E+00
  32   32   32     Se   34  --   1.23086937E+02  3.05874509E+01  3.44407843E-01  4.14188238E+00
  33   33   33     Se   34  --   1.27263729E+02  3.06703570E+01 -8.79152237E-01  4.14609461E+00
  34   34   34     Ag   47  --   1.42539477E+02  4.46827674E+01 -5.96387738E-01  1.83854400E+01
  35   35   35     Ag   47  --   1.32698342E+02  4.46840505E+01  7.28635950E-01  1.83549302E+01
  36   36   36     Ag   47  --   1.43533976E+02  4.45395152E+01  1.35616830E+00  1.83688650E+01
------------------------------------------------------------------------------------------------
  Sum                            4.30325683E+03  6.70793610E+02  5.56243940E-12  2.82000000E+02
```

critic2 took 4.3 s, reading the grids included, with 16 threads (Intel(R) Xeon(R) Processor).

Then they were found with those settings in the hybrid HSE06.

```
       N       E                     dE             d eps       ncg     rms          rms(c)
DAV:   1    -0.227099619267E+03   -0.22710E+03   -0.33112E+00  1860   0.966E+00    0.249E+00
DAV:   2    -0.227158433616E+03   -0.58814E-01   -0.37530E-01  2265   0.339E+00    0.220E+00
DAV:   3    -0.227152987589E+03    0.54460E-02   -0.30836E-02  2115   0.110E+00    0.164E+00
DAV:   4    -0.227149529470E+03    0.34581E-02   -0.60768E-03  1620   0.559E-01    0.124E+00
DAV:   5    -0.227148076900E+03    0.14526E-02   -0.17230E-03  1080   0.290E-01    0.932E-01
DAV:   6    -0.227147435055E+03    0.64185E-03   -0.14265E-03  1020   0.217E-01    0.696E-01
DAV:   7    -0.227147161268E+03    0.27379E-03   -0.80568E-04   840   0.195E-01    0.520E-01
DAV:   8    -0.227147057459E+03    0.10381E-03   -0.66958E-04   840   0.177E-01    0.386E-01
DAV:   9    -0.227147038930E+03    0.18529E-04   -0.53436E-04   840   0.158E-01    0.285E-01
DAV:  10    -0.227147053699E+03   -0.14769E-04   -0.40635E-04   840   0.140E-01    0.210E-01
DAV:  11    -0.227147078344E+03   -0.24645E-04   -0.30401E-04   840   0.121E-01    0.152E-01
DAV:  12    -0.227147103080E+03   -0.24737E-04   -0.22307E-04   840   0.103E-01    0.110E-01
DAV:  13    -0.227147123716E+03   -0.20636E-04   -0.16085E-04   840   0.882E-02    0.773E-02
DAV:  14    -0.227147139921E+03   -0.16205E-04   -0.11659E-04   840   0.749E-02
   1 F= -.22714714E+03 E0= -.22714714E+03  d E =-.354116E-16
```

```
* Integrated atomic properties
# Integrable properties 1 to 4
# Id   cp   ncp   Name  Z   mult     Volume            Pop             Lap          electrons
  1    1    1      O    8   --   1.09048835E+02  9.15356651E+00 -3.72288634E-01  7.15581908E+00
  2    2    2      O    8   --   1.07254715E+02  9.15140209E+00 -1.95283802E-01  7.16359308E+00
  3    3    3      O    8   --   9.73951387E+01  9.16981585E+00  1.21407963E+00  7.11504663E+00
  4    4    4      O    8   --   1.00400255E+02  9.12348039E+00 -1.16072022E-01  7.12726377E+00
  5    5    5      O    8   --   9.92547091E+01  9.26801400E+00 -7.35780203E-01  7.14545444E+00
  6    6    6      O    8   --   1.02480630E+02  9.10438100E+00 -5.28877805E-01  7.13736518E+00
  7    7    7      O    8   --   1.18135457E+02  9.12964672E+00 -3.35073792E-01  7.20752619E+00
  8    8    8      O    8   --   1.18507467E+02  9.15388476E+00 -2.55871478E+00  7.19914045E+00
  9    9    9      O    8   --   1.20378541E+02  9.19811484E+00  4.66636963E-01  7.21163770E+00
  10   10   10     O    8   --   1.07654518E+02  9.17046989E+00 -7.81816462E-01  7.17713584E+00
  11   11   11     O    8   --   1.18832260E+02  9.15505606E+00  1.36743231E-02  7.20025532E+00
  12   12   12     O    8   --   1.14548793E+02  9.57437261E+00 -6.40117762E-01  7.19183658E+00
  13   13   13     O    8   --   1.11642687E+02  9.21939810E+00 -3.47913393E-01  7.16107987E+00
  14   14   14     O    8   --   1.06530175E+02  9.07284638E+00  9.23854133E-02  7.14964000E+00
  15   15   15     O    8   --   1.18924649E+02  9.18338843E+00  1.05400503E+00  7.20076597E+00
  16   16   16     O    8   --   1.16076157E+02  9.21118282E+00 -6.74445032E-02  7.20714938E+00
  17   17   17     O    8   --   1.25453197E+02  9.66687905E+00 -4.06982239E-01  7.18833872E+00
  18   18   18     O    8   --   1.15635891E+02  9.17701602E+00 -2.62786606E-02  7.21154910E+00
  19   19   19     K    19  --   1.27890973E+02  1.70281000E+01  2.36930203E-02  8.14207822E+00
  20   20   20     K    19  --   1.28483050E+02  1.89166280E+01  8.37926114E-01  8.14668857E+00
  21   21   21     K    19  --   1.22409812E+02  1.73237482E+01  1.40476723E-01  8.13650465E+00
  22   22   22     K    19  --   1.34679366E+02  1.78164747E+01  5.04926579E-01  8.13930846E+00
  23   23   23     K    19  --   1.32212012E+02  1.75655783E+01  2.77925112E-01  8.14501148E+00
  24   24   24     K    19  --   1.29320555E+02  1.77850974E+01 -2.87908101E-01  8.14777613E+00
  25   25   25     K    19  --   1.19560006E+02  1.70999026E+01  2.49189227E-01  8.14000554E+00
  26   26   26     K    19  --   1.32430755E+02  1.72927611E+01 -1.22246046E-01  8.13946104E+00
  27   27   27     K    19  --   1.37646340E+02  2.78591264E+01  3.17078527E+00  8.13282683E+00
  28   28   28     Se   34  --   1.06639150E+02  3.09232326E+01 -1.21455504E+00  4.04923428E+00
  29   29   29     Se   34  --   1.14535166E+02  4.36919554E+01  4.71682053E-01  4.04001532E+00
  30   30   30     Se   34  --   1.23805118E+02  3.60812298E+01 -5.51685533E-01  4.09936915E+00
  31   31   31     Se   34  --   1.21846938E+02  3.04801417E+01 -1.55975425E-01  4.10850863E+00
  32   32   32     Se   34  --   1.22099213E+02  3.05495422E+01  3.67381850E-01  4.10455786E+00
  33   33   33     Se   34  --   1.26275287E+02  3.06328276E+01 -9.39913365E-01  4.10946798E+00
  34   34   34     Ag   47  --   1.41464683E+02  4.46717789E+01 -5.82534180E-01  1.83747890E+01
  35   35   35     Ag   47  --   1.31558779E+02  4.46682660E+01  6.83007871E-01  1.83393503E+01
  36   36   36     Ag   47  --   1.42245556E+02  4.45247186E+01  1.39968657E+00  1.83544489E+01
------------------------------------------------------------------------------------------------
  Sum                            4.30325683E+03  6.70794025E+02 -8.26738678E-12  2.82000000E+02
```

The error bar is the root of the sum of the squares of the two changes in each element's mean. It covers the settings and the choice between these two functionals, and not the choice of how to divide space.

| Element | First run (e) | Lighter settings (e) | HSE06 (e) | ± |
| --- | --- | --- | --- | --- |
| K | +0.855 | +0.855 | +0.859 | 0.004 |
| Ag | +0.627 | +0.630 | +0.644 | 0.014 |
| Se | +1.888 | +1.877 | +1.915 | 0.039 |
| O | -1.161 | -1.158 | -1.175 | 0.017 |

Hirshfeld's rule divides space otherwise. It shares the density at each point among the atoms in proportion to their free, neutral densities, and usually gives smaller charges. Here it was applied to the smooth valence density of the first run.

```
* Integrated atomic properties
# Integrable properties 1 to 4
# Id   cp   ncp   Name  Z   mult     Volume            Pop             Lap          electrons
  1    1    1      O    8   --   6.87025442E+01  8.30510873E+00 -1.98464755E+00  6.31489699E+00
  2    2    2      O    8   --   6.78957348E+01  8.33725019E+00 -2.02871123E+00  6.31327801E+00
  3    3    3      O    8   --   6.36182628E+01  8.45222690E+00 -1.94361732E+00  6.29139335E+00
  4    4    4      O    8   --   6.52359094E+01  8.29860419E+00 -1.97939218E+00  6.29908839E+00
  5    5    5      O    8   --   6.50126823E+01  8.34094015E+00 -1.98856395E+00  6.30684853E+00
  6    6    6      O    8   --   6.41938728E+01  8.27777429E+00 -2.02307457E+00  6.29105028E+00
  7    7    7      O    8   --   7.06344868E+01  8.36568142E+00 -2.10303753E+00  6.33842065E+00
  8    8    8      O    8   --   7.15910334E+01  8.33796610E+00 -2.11407620E+00  6.33006567E+00
  9    9    9      O    8   --   7.19841460E+01  8.39264721E+00 -2.11223696E+00  6.34250379E+00
  10   10   10     O    8   --   6.75363704E+01  8.32257415E+00 -2.08092939E+00  6.32375968E+00
  11   11   11     O    8   --   7.13239768E+01  8.56457771E+00 -2.13644837E+00  6.32825033E+00
  12   12   12     O    8   --   7.10671715E+01  8.34490429E+00 -2.06621874E+00  6.33349731E+00
  13   13   13     O    8   --   7.04101549E+01  8.35182960E+00 -2.01330936E+00  6.31593362E+00
  14   14   14     O    8   --   6.77747983E+01  8.34065963E+00 -2.02608128E+00  6.30928890E+00
  15   15   15     O    8   --   7.16934130E+01  8.32511127E+00 -2.10001590E+00  6.33128040E+00
  16   16   16     O    8   --   7.04953357E+01  8.32352610E+00 -2.11758419E+00  6.33823353E+00
  17   17   17     O    8   --   7.57702158E+01  8.34471513E+00 -2.00662257E+00  6.34192763E+00
  18   18   18     O    8   --   7.02838523E+01  8.37543072E+00 -2.12274053E+00  6.33741637E+00
  19   19   19     K    19  --   1.90429620E+02  1.85636060E+01  2.17461374E+00  8.79652386E+00
  20   20   20     K    19  --   1.86334149E+02  1.84352330E+01  1.98240310E+00  8.75940786E+00
  21   21   21     K    19  --   1.76212500E+02  1.84753607E+01  2.12891957E+00  8.75976364E+00
  22   22   22     K    19  --   1.88314531E+02  1.81480793E+01  1.80819394E+00  8.70110593E+00
  23   23   23     K    19  --   1.84211490E+02  1.83840692E+01  1.87555872E+00  8.72201354E+00
  24   24   24     K    19  --   1.89845953E+02  1.80624818E+01  1.87348070E+00  8.73606260E+00
  25   25   25     K    19  --   1.75469943E+02  1.89914877E+01  1.91542256E+00  8.71526140E+00
  26   26   26     K    19  --   1.89288888E+02  1.97152748E+01  1.94243495E+00  8.73467147E+00
  27   27   27     K    19  --   1.95236432E+02  1.83046515E+01  1.86317837E+00  8.70777078E+00
  28   28   28     Se   34  --   1.45085894E+02  3.86403103E+01  2.99042982E+00  5.58661074E+00
  29   29   29     Se   34  --   1.53260653E+02  3.20125605E+01  3.02293184E+00  5.56865478E+00
  30   30   30     Se   34  --   1.54728072E+02  3.22635767E+01  2.71196670E+00  5.58079701E+00
  31   31   31     Se   34  --   1.51895530E+02  3.23281633E+01  2.76473757E+00  5.59004150E+00
  32   32   32     Se   34  --   1.53658318E+02  3.24551367E+01  2.81255972E+00  5.59702539E+00
  33   33   33     Se   34  --   1.54854773E+02  3.22424049E+01  2.71234590E+00  5.59519539E+00
  34   34   34     Ag   47  --   1.55430154E+02  4.63984657E+01  7.50643121E-01  1.86859883E+01
  35   35   35     Ag   47  --   1.52692105E+02  4.54969694E+01  8.21059295E-01  1.86859718E+01
  36   36   36     Ag   47  --   1.61083870E+02  4.48730998E+01  7.96428177E-01  1.86900000E+01
------------------------------------------------------------------------------------------------
  Sum                            4.30325683E+03  6.54192459E+02  3.00901526E-11  2.81999999E+02
```

critic2 took 21.5 s, reading the grids included, with 16 threads (AMD EPYC).

| Element | Valence | Mean N | Hirshfeld charge (e) | Bader charge (e) |
| --- | --- | --- | --- | --- |
| K | 9 | 8.737 | +0.263 | +0.855 |
| Ag | 19 | 18.687 | +0.313 | +0.627 |
| Se | 6 | 5.586 | +0.414 | +1.888 |
| O | 6 | 6.322 | -0.322 | -1.161 |

The nominal charges are oxidation states that were assumed with the composition, and not calculated, so they need not be this structure's. Against them the mean Bader charges are K +0.85 for +1 (85%), Ag +0.63 for +1 (63%), Se +1.89 for +4 (47%) and O -1.16 for -2 (58%).

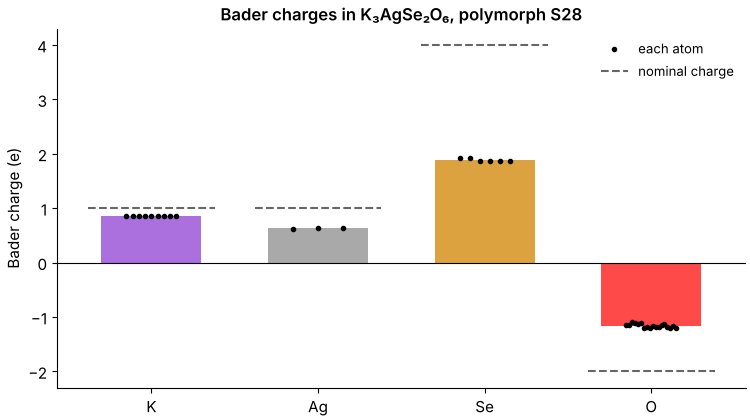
The Bader charge of each atom (dots) and each element's mean (bars), with the assumed nominal charges (dashed).

Neighbours are pairs with no third atom in the sphere that they span, and within 1.2 times either atom's nearest distance, with each distance scaled by the two covalent radii. A contact with under a fifth of the density of the densest one between the same elements is left out, as is one whose line dips twice. Along each pair's straight line the density of all electrons was interpolated, and its least value found. That lies close to the bond critical point of an unbent bond. It is low where closed shells touch, and higher where electrons are shared. Its place divides the distance into two radii.

| Pair | Distance (Å) | In the cell | Least density (e/Å³) | First radius (Å) | Second radius (Å) |
| --- | --- | --- | --- | --- | --- |
| Se2–O5 | 1.686 | 1 | 1.480 | 0.81 | 0.88 |
| Se6–O17 | 1.691 | 1 | 1.470 | 0.81 | 0.88 |
| Se5–O13 | 1.692 | 1 | 1.463 | 0.81 | 0.88 |
| Se4–O12 | 1.693 | 1 | 1.462 | 0.81 | 0.88 |
| Se3–O7 | 1.695 | 1 | 1.455 | 0.81 | 0.88 |
| Se3–O8 | 1.697 | 1 | 1.450 | 0.81 | 0.88 |
| Se4–O11 | 1.697 | 1 | 1.451 | 0.81 | 0.88 |
| Se5–O15 | 1.697 | 1 | 1.452 | 0.81 | 0.88 |
| Se1–O2 | 1.698 | 1 | 1.444 | 0.82 | 0.88 |
| Se6–O18 | 1.699 | 1 | 1.442 | 0.82 | 0.88 |
| Se1–O1 | 1.701 | 1 | 1.441 | 0.82 | 0.88 |
| Se6–O16 | 1.701 | 1 | 1.437 | 0.82 | 0.88 |
| Se3–O9 | 1.705 | 1 | 1.425 | 0.82 | 0.89 |
| Se1–O3 | 1.706 | 1 | 1.421 | 0.82 | 0.89 |
| Se4–O10 | 1.715 | 1 | 1.397 | 0.82 | 0.89 |
| Se2–O4 | 1.718 | 1 | 1.384 | 0.82 | 0.89 |
| Se5–O14 | 1.718 | 1 | 1.383 | 0.82 | 0.89 |
| Se2–O6 | 1.719 | 1 | 1.378 | 0.83 | 0.89 |
| Ag1–O3 | 2.122 | 1 | 0.551 | 1.10 | 1.02 |
| Ag1–O4 | 2.144 | 1 | 0.528 | 1.11 | 1.03 |
| Ag3–O14 | 2.219 | 1 | 0.432 | 1.15 | 1.07 |
| Ag3–O6 | 2.307 | 1 | 0.362 | 1.20 | 1.11 |
| Ag2–O5 | 2.357 | 1 | 0.318 | 1.23 | 1.13 |
| Ag2–O6 | 2.382 | 1 | 0.293 | 1.24 | 1.14 |
| Ag3–O1 | 2.414 | 1 | 0.289 | 1.26 | 1.16 |
| Ag2–O10 | 2.445 | 1 | 0.268 | 1.27 | 1.17 |
| Ag1–O13 | 2.520 | 1 | 0.224 | 1.31 | 1.21 |
| Ag1–Ag2 | 2.941 | 1 | 0.183 | 1.47 | 1.47 |
| Ag1–Ag3 | 2.972 | 1 | 0.163 | 1.49 | 1.49 |
| Ag1–Ag3 | 3.119 | 1 | 0.118 | 1.56 | 1.56 |
| K1–O3 | 2.579 | 1 | 0.156 | 1.32 | 1.26 |
| K7–O18 | 2.586 | 1 | 0.146 | 1.34 | 1.24 |
| K7–O16 | 2.592 | 1 | 0.144 | 1.35 | 1.24 |
| K7–O7 | 2.601 | 1 | 0.144 | 1.33 | 1.27 |
| K1–O17 | 2.603 | 1 | 0.154 | 1.33 | 1.28 |
| K7–O8 | 2.612 | 1 | 0.139 | 1.33 | 1.28 |
| K7–O15 | 2.621 | 1 | 0.134 | 1.36 | 1.26 |
| K5–O7 | 2.644 | 1 | 0.139 | 1.35 | 1.30 |
| K3–O10 | 2.645 | 1 | 0.128 | 1.35 | 1.30 |
| K2–O5 | 2.647 | 1 | 0.139 | 1.35 | 1.30 |
| K3–O5 | 2.654 | 1 | 0.134 | 1.35 | 1.30 |
| K3–O2 | 2.655 | 1 | 0.124 | 1.38 | 1.27 |
| K3–O1 | 2.670 | 1 | 0.124 | 1.36 | 1.31 |
| K8–O4 | 2.682 | 1 | 0.122 | 1.37 | 1.31 |
| K5–O2 | 2.687 | 1 | 0.127 | 1.37 | 1.32 |
| K7–O11 | 2.688 | 1 | 0.118 | 1.37 | 1.32 |
| K2–O9 | 2.690 | 1 | 0.131 | 1.37 | 1.32 |
| K6–O16 | 2.695 | 1 | 0.128 | 1.37 | 1.32 |
| K1–O4 | 2.708 | 1 | 0.121 | 1.38 | 1.33 |
| K2–O12 | 2.709 | 1 | 0.125 | 1.38 | 1.33 |
| K3–O12 | 2.711 | 1 | 0.111 | 1.38 | 1.33 |
| K6–O18 | 2.711 | 1 | 0.123 | 1.38 | 1.33 |
| K3–O9 | 2.712 | 1 | 0.110 | 1.38 | 1.33 |
| K4–O12 | 2.717 | 1 | 0.117 | 1.39 | 1.33 |
| K4–O11 | 2.719 | 1 | 0.116 | 1.39 | 1.33 |
| K6–O7 | 2.721 | 1 | 0.120 | 1.39 | 1.33 |
| K5–O9 | 2.724 | 1 | 0.118 | 1.39 | 1.33 |
| K6–O8 | 2.730 | 1 | 0.120 | 1.39 | 1.34 |
| K8–O17 | 2.737 | 1 | 0.115 | 1.40 | 1.34 |
| K1–O14 | 2.747 | 1 | 0.112 | 1.40 | 1.35 |
| K2–O1 | 2.754 | 1 | 0.113 | 1.40 | 1.35 |
| K6–O15 | 2.761 | 1 | 0.109 | 1.41 | 1.35 |
| K4–O16 | 2.768 | 1 | 0.108 | 1.41 | 1.36 |
| K9–O13 | 2.771 | 1 | 0.104 | 1.41 | 1.36 |
| K8–O18 | 2.782 | 1 | 0.105 | 1.42 | 1.36 |
| K6–O11 | 2.793 | 1 | 0.102 | 1.42 | 1.37 |
| K9–O17 | 2.802 | 1 | 0.103 | 1.40 | 1.40 |
| K2–O10 | 2.832 | 1 | 0.097 | 1.42 | 1.42 |
| K4–O8 | 2.858 | 1 | 0.094 | 1.43 | 1.43 |
| K1–O13 | 2.861 | 1 | 0.087 | 1.43 | 1.43 |
| K1–O6 | 2.873 | 1 | 0.088 | 1.44 | 1.44 |
| K5–O10 | 2.877 | 1 | 0.091 | 1.44 | 1.44 |
| K8–O15 | 2.889 | 1 | 0.089 | 1.44 | 1.44 |
| K9–O15 | 2.893 | 1 | 0.083 | 1.45 | 1.45 |
| K9–O14 | 2.899 | 1 | 0.079 | 1.45 | 1.45 |
| K5–O11 | 2.902 | 1 | 0.087 | 1.45 | 1.45 |
| K9–O8 | 2.965 | 1 | 0.068 | 1.48 | 1.48 |
| K5–Se4 | 3.211 | 1 | 0.071 | 1.51 | 1.70 |
| K4–Se3 | 3.275 | 1 | 0.065 | 1.54 | 1.74 |
| K8–Se5 | 3.280 | 1 | 0.065 | 1.54 | 1.74 |
| K3–Ag2 | 3.384 | 1 | 0.050 | 1.59 | 1.79 |
| K3–Ag2 | 3.447 | 1 | 0.043 | 1.62 | 1.83 |
| K8–Ag3 | 3.677 | 1 | 0.031 | 1.69 | 1.99 |
| K3–Ag1 | 4.138 | 1 | 0.019 | 1.86 | 2.28 |
| K6–K7 | 3.381 | 1 | 0.029 | 1.69 | 1.69 |
| K2–K3 | 3.390 | 1 | 0.028 | 1.70 | 1.70 |
| K6–K7 | 3.453 | 1 | 0.027 | 1.73 | 1.73 |
| K2–K3 | 3.466 | 1 | 0.026 | 1.73 | 1.73 |
| K7–K8 | 3.489 | 1 | 0.024 | 1.74 | 1.74 |
| K5–K7 | 3.522 | 1 | 0.023 | 1.76 | 1.76 |
| K4–K7 | 3.545 | 1 | 0.022 | 1.77 | 1.77 |
| K4–K7 | 3.555 | 1 | 0.021 | 1.78 | 1.78 |
| K3–K5 | 3.669 | 1 | 0.019 | 1.83 | 1.83 |
| K7–K9 | 3.746 | 1 | 0.017 | 1.87 | 1.87 |
| K8–K9 | 3.746 | 1 | 0.018 | 1.87 | 1.87 |
| K3–K5 | 3.769 | 1 | 0.018 | 1.88 | 1.88 |
| K8–K9 | 3.793 | 1 | 0.016 | 1.90 | 1.90 |
| K7–K9 | 3.864 | 1 | 0.016 | 1.93 | 1.93 |
| K4–K5 | 3.957 | 1 | 0.017 | 1.98 | 1.98 |
| K4–K5 | 3.993 | 1 | 0.017 | 2.00 | 2.00 |

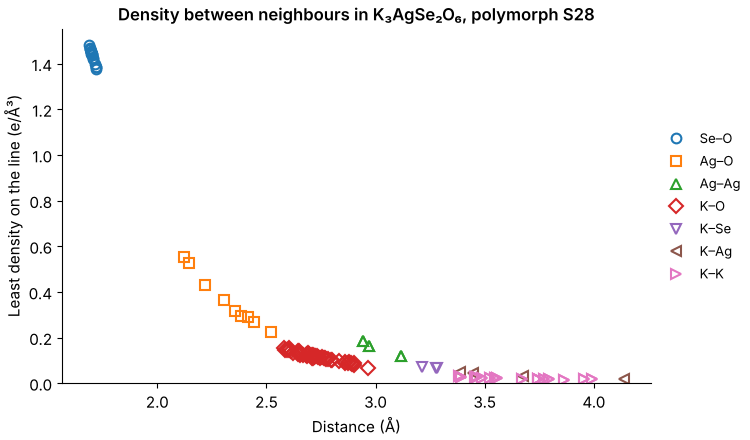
The least electron density on the straight line between each pair of neighbours, against their distance.

This is the density in e/Å³ along the densest contact of each pair of elements, against the share of the way from the first atom to the second.

| Share | Se–O, 1.69 Å | Ag–O, 2.12 Å | Ag–Ag, 2.94 Å | K–O, 2.58 Å | K–Se, 3.21 Å | K–Ag, 3.38 Å | K–K, 3.38 Å |
| --- | --- | --- | --- | --- | --- | --- | --- |
| 0.15 | 77.8 | 25.6 | 14.2 | 5.27 | 3.98 | 3.75 | 3.77 |
| 0.20 | 34 | 15.5 | 6.78 | 3.7 | 2.41 | 2.09 | 2.11 |
| 0.25 | 13.1 | 9.39 | 2.78 | 2.4 | 1.17 | 0.942 | 0.951 |
| 0.30 | 5.27 | 4.89 | 1.19 | 1.35 | 0.515 | 0.392 | 0.396 |
| 0.35 | 2.62 | 2.44 | 0.571 | 0.712 | 0.226 | 0.164 | 0.162 |
| 0.40 | 1.76 | 1.27 | 0.318 | 0.373 | 0.111 | 0.0784 | 0.0709 |
| 0.45 | 1.51 | 0.757 | 0.215 | 0.213 | 0.0744 | 0.0519 | 0.0374 |
| 0.50 | 1.5 | 0.57 | 0.183 | 0.158 | 0.0759 | 0.0526 | 0.0293 |
| 0.55 | 1.64 | 0.571 | 0.208 | 0.175 | 0.104 | 0.0731 | 0.0376 |
| 0.60 | 1.92 | 0.721 | 0.305 | 0.261 | 0.162 | 0.124 | 0.0713 |
| 0.65 | 2.38 | 1.05 | 0.554 | 0.447 | 0.263 | 0.241 | 0.163 |
| 0.70 | 3.06 | 1.64 | 1.18 | 0.821 | 0.431 | 0.543 | 0.397 |
| 0.75 | 3.98 | 2.6 | 2.77 | 1.54 | 0.728 | 1.4 | 0.954 |
| 0.80 | 5.12 | 4.06 | 6.82 | 2.86 | 1.59 | 3.96 | 2.11 |
| 0.85 | 6.92 | 5.98 | 14.3 | 5.01 | 6.63 | 10.7 | 3.77 |

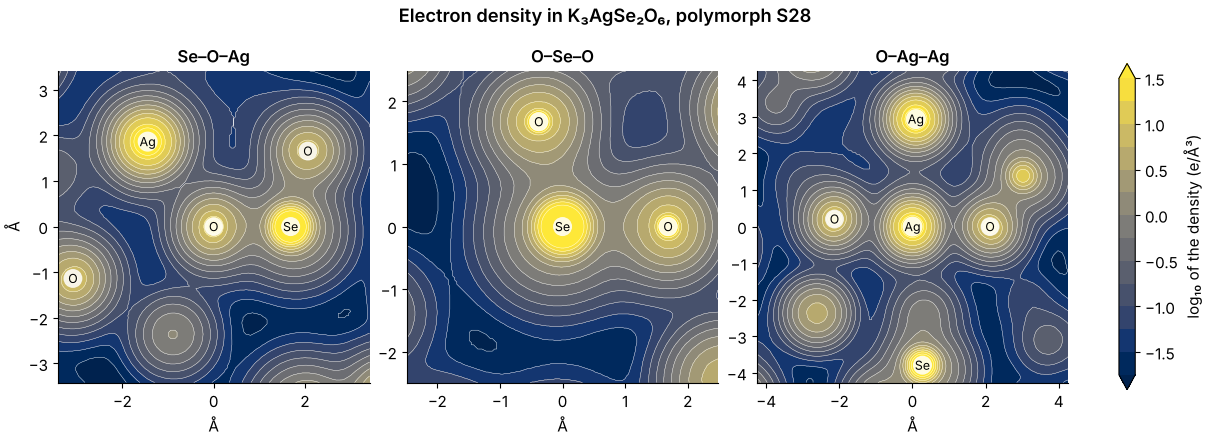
The density of all electrons in planes through Se–O–Ag, O–Se–O and O–Ag–Ag, with contours a quarter of a decade apart. Atoms within 0.35 Å of a plane are labelled.

The electron localisation function, ELF, is near 1 where electrons pair, 0.5 in a uniform gas, and near 0 between closed shells. It was found from the smooth valence orbitals on a grid of 36×42×96 points, so it is only qualitative near a nucleus, and means nothing inside the cores. These are its values along the same lines.

| Share | Se–O | Ag–O | Ag–Ag | K–O | K–Se | K–Ag | K–K |
| --- | --- | --- | --- | --- | --- | --- | --- |
| 0.25 | 0.61 | 0.61 | 0.53 | 0.87 | 0.85 | 0.84 | 0.85 |
| 0.30 | 0.67 | 0.55 | 0.42 | 0.85 | 0.73 | 0.68 | 0.72 |
| 0.35 | 0.71 | 0.43 | 0.31 | 0.76 | 0.36 | 0.29 | 0.40 |
| 0.40 | 0.74 | 0.27 | 0.24 | 0.45 | 0.07 | 0.05 | 0.08 |
| 0.45 | 0.75 | 0.15 | 0.17 | 0.12 | 0.02 | 0.02 | 0.01 |
| 0.50 | 0.76 | 0.12 | 0.12 | 0.04 | 0.03 | 0.03 | 0.01 |
| 0.55 | 0.77 | 0.22 | 0.14 | 0.08 | 0.07 | 0.06 | 0.01 |
| 0.60 | 0.78 | 0.47 | 0.20 | 0.35 | 0.15 | 0.12 | 0.10 |
| 0.65 | 0.77 | 0.72 | 0.29 | 0.70 | 0.29 | 0.19 | 0.40 |
| 0.70 | 0.74 | 0.83 | 0.41 | 0.84 | 0.43 | 0.29 | 0.72 |
| 0.75 | 0.67 | 0.84 | 0.53 | 0.88 | 0.55 | 0.43 | 0.85 |

| Pair | Mean ELF where the density is least |
| --- | --- |
| Se–O | 0.75 |
| Ag–O | 0.10 |
| Ag–Ag | 0.10 |
| K–O | 0.03 |
| K–Se | 0.02 |
| K–Ag | 0.01 |
| K–K | 0.01 |

Its maxima above 0.6 that lie over 0.45 Å from every nucleus mark bonding pairs, lone pairs, or the closed outer shell of an anion or a cation. One this close to a heavy atom can lie inside its core. In a void with almost no density the function is unreliable. Those over 0.5 Å beyond the nearest atom's covalent radius aren't listed. This is the highest beside each site.

| Nearest site | ELF | Fractional position | Distance (Å) | Next nearest | Its distance (Å) |
| --- | --- | --- | --- | --- | --- |
| Se3 | 0.98 | 0.222 0.738 0.448 | 0.94 | O9 | 2.25 |
| Se2 | 0.98 | 0.417 0.690 0.896 | 0.89 | O6 | 2.21 |
| Se6 | 0.98 | 0.139 0.690 0.219 | 0.98 | O17 | 2.26 |
| Se4 | 0.98 | 0.778 0.690 0.573 | 0.88 | O12 | 2.16 |
| Se5 | 0.98 | 0.556 0.738 0.104 | 0.83 | O15 | 2.14 |
| Se1 | 0.98 | 0.861 0.738 0.750 | 0.90 | O3 | 2.21 |
| O3 | 0.89 | 0.778 0.833 0.885 | 0.59 | Se1 | 2.03 |
| O6 | 0.89 | 0.167 0.452 0.906 | 0.58 | Se2 | 1.92 |
| O4 | 0.88 | 0.694 0.500 0.979 | 0.60 | Se2 | 1.99 |
| K5 | 0.88 | 0.861 0.119 0.594 | 0.69 | O2 | 2.38 |
| O13 | 0.88 | 0.806 0.905 0.042 | 0.63 | Se5 | 1.93 |
| K8 | 0.88 | 0.500 0.310 0.083 | 0.69 | O4 | 2.39 |
| O14 | 0.88 | 0.250 0.905 0.052 | 0.55 | Se5 | 1.92 |
| K4 | 0.88 | 0.222 0.333 0.479 | 0.65 | O12 | 2.42 |
| O2 | 0.88 | 0.611 0.000 0.719 | 0.63 | Se1 | 1.99 |
| K9 | 0.88 | 0.111 0.095 0.156 | 0.69 | O17 | 2.38 |
| O5 | 0.88 | 0.556 0.595 0.781 | 0.62 | Se2 | 1.88 |
| O1 | 0.88 | 0.194 0.952 0.750 | 0.58 | Se1 | 2.03 |
| O10 | 0.88 | 0.056 0.500 0.656 | 0.57 | Se4 | 2.02 |
| O15 | 0.88 | 0.583 0.905 0.229 | 0.60 | Se5 | 1.99 |
| K3 | 0.88 | 0.361 0.214 0.729 | 0.68 | O1 | 2.32 |
| K2 | 0.88 | 0.306 0.714 0.625 | 0.67 | O9 | 2.34 |
| K1 | 0.88 | 0.972 0.571 0.979 | 0.69 | O4 | 2.23 |
| O18 | 0.88 | 0.889 0.500 0.281 | 0.61 | Se6 | 1.94 |
| O17 | 0.88 | 0.083 0.476 0.094 | 0.63 | K1 | 2.00 |
| O8 | 0.88 | 0.972 0.929 0.354 | 0.60 | Se3 | 2.01 |
| O11 | 0.88 | 0.833 0.524 0.448 | 0.59 | Se4 | 1.95 |
| O16 | 0.88 | 0.444 0.500 0.292 | 0.60 | Se6 | 2.00 |
| K6 | 0.88 | 0.667 0.690 0.292 | 0.69 | O15 | 2.40 |
| K7 | 0.88 | 0.583 0.167 0.323 | 0.68 | O7 | 2.27 |
| O12 | 0.88 | 0.528 0.500 0.615 | 0.59 | Se4 | 1.88 |
| O9 | 0.88 | 0.278 0.952 0.573 | 0.62 | Se3 | 2.00 |
| O7 | 0.88 | 0.500 0.929 0.396 | 0.58 | Se3 | 1.94 |
| Ag1 | 0.63 | 0.694 0.095 0.906 | 0.55 | O3 | 1.77 |
| Ag3 | 0.63 | 0.194 0.167 0.917 | 0.53 | O6 | 1.87 |
| Ag2 | 0.62 | 0.833 0.286 0.760 | 0.52 | O2 | 1.97 |

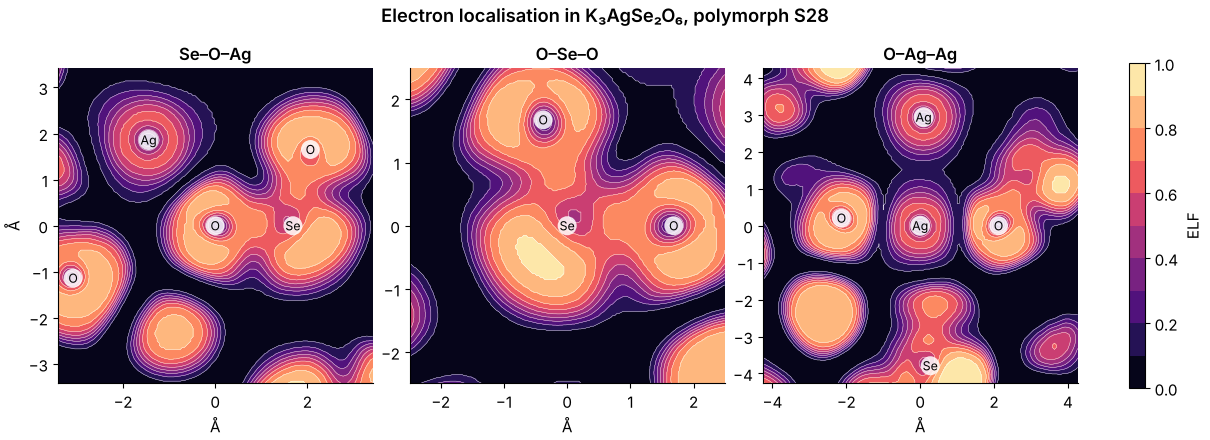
The electron localisation function of the valence electrons in planes through Se–O–Ag, O–Se–O and O–Ag–Ag. Atoms within 0.35 Å of a plane are labelled, and values inside their cores mean nothing. Any specks or ragged edges where the density is low are numerical noise.

VASP averages an electron's electrostatic energy in the smooth density over a small sphere round each nucleus. Between atoms of one element, a lower energy tends to bind the core electrons more tightly. It isn't a core level, which also feels exchange and correlation, and the true shape of the atom's own shells inside its sphere. So calculated core levels can split by more or less. These are VASP's values in eV, with the atoms in order of atomic number.

```
 average (electrostatic) potential at core
       1-121.0684       2-121.1010       3-121.3426       4-121.4790       5-121.1673
       6-121.2962       7-120.5964       8-120.5738       9-120.5908      10-120.8157
      11-120.7007      12-120.6803      13-120.7504      14-120.9571      15-120.6850
      16-120.5570      17-120.4348      18-120.5488      19 -82.0490      20 -82.4927
      21 -82.1829      22 -82.5174      23 -82.4984      24 -82.1423      25 -82.1381
      26 -82.5175      27 -82.5014      28 -62.1015      29 -62.2144      30 -61.7943
      31 -61.9202      32 -61.9148      33 -61.7238      34 -95.6159      35 -94.9100
      36 -95.1286
```

| Site | Energy at the core (eV) | Below the element's mean (eV) | Madelung potential of the Bader charges (V) | Of the nominal charges (V) |
| --- | --- | --- | --- | --- |
| K1 | -82.049 | -0.29 | -7.99 | -10.12 |
| K2 | -82.493 | +0.15 | -6.64 | -7.82 |
| K3 | -82.183 | -0.15 | -9.93 | -15.14 |
| K4 | -82.517 | +0.18 | -8.22 | -11.28 |
| K5 | -82.498 | +0.16 | -8.01 | -10.95 |
| K6 | -82.142 | -0.20 | -7.49 | -9.46 |
| K7 | -82.138 | -0.20 | -10.41 | -16.38 |
| K8 | -82.517 | +0.18 | -8.40 | -11.54 |
| K9 | -82.501 | +0.16 | -8.51 | -11.67 |
| Ag1 | -95.616 | +0.40 | -8.69 | -14.99 |
| Ag2 | -94.910 | -0.31 | -8.22 | -13.49 |
| Ag3 | -95.129 | -0.09 | -8.48 | -14.12 |
| Se1 | -62.102 | +0.16 | -20.82 | -40.24 |
| Se2 | -62.214 | +0.27 | -21.06 | -40.77 |
| Se3 | -61.794 | -0.15 | -20.64 | -39.92 |
| Se4 | -61.920 | -0.02 | -20.14 | -39.23 |
| Se5 | -61.915 | -0.03 | -20.58 | -40.25 |
| Se6 | -61.724 | -0.22 | -20.77 | -40.35 |
| O1 | -121.068 | +0.22 | +12.76 | +23.58 |
| O2 | -121.101 | +0.25 | +12.91 | +23.32 |
| O3 | -121.343 | +0.49 | +12.17 | +23.79 |
| O4 | -121.479 | +0.63 | +12.54 | +23.52 |
| O5 | -121.167 | +0.31 | +12.95 | +24.23 |
| O6 | -121.296 | +0.44 | +12.16 | +22.90 |
| O7 | -120.596 | -0.26 | +13.30 | +23.52 |
| O8 | -120.574 | -0.28 | +12.93 | +22.92 |
| O9 | -120.591 | -0.26 | +13.44 | +23.71 |
| O10 | -120.816 | -0.04 | +12.97 | +23.77 |
| O11 | -120.701 | -0.15 | +13.25 | +23.55 |
| O12 | -120.680 | -0.17 | +13.10 | +23.59 |
| O13 | -120.750 | -0.10 | +11.78 | +22.07 |
| O14 | -120.957 | +0.10 | +12.15 | +22.96 |
| O15 | -120.685 | -0.17 | +12.97 | +22.91 |
| O16 | -120.557 | -0.30 | +13.03 | +22.97 |
| O17 | -120.435 | -0.42 | +12.49 | +22.75 |
| O18 | -120.549 | -0.30 | +12.92 | +22.66 |

The Madelung potentials are Ewald sums over point charges at the other nuclei. A higher one binds electrons more tightly, but it leaves out the atom's own charge and the shapes of its neighbours, so it need not follow small shifts. Their energy, E = ½ Σ qV, is -8.08 eV per atom with the Bader charges and -27.05 with the nominal ones.

## Thermal expansion and heat capacity of polymorph S28

The phonons here are calculated in the learned interatomic potential that was used for the structure search.

A harmonic crystal doesn't expand. A real one does because its frequencies change with strain, so that straining it can lower the phonons' free energy at the cost of some elastic energy. Two routes are taken. The first expands to first order about the static structure, which gives every direction. The second finds the least of the free energy over several volumes, which also gives the bulk modulus against temperature, but it keeps the static shape of the cell at each volume. Neither includes the change of frequency that the phonons' own amplitudes bring.

### Polymorph S28

The structure (P1, 36 atoms) was taken from DFT and relaxed again in the learned potential, since phonons need a structure at rest in the forces that are used. Its volume went from 17.713 to 17.865 Å³ per atom, a change of 0.9%, and the furthest that an atom moved within the cell was 0.095 Å. The conventional cell is then a = 6.065, b = 6.855 and c = 15.726 Å, with α = 91.7°, β = 100.2° and γ = 90.8°.

The force constants come from moving each of the 36 atoms of the primitive cell by ±0.02 Å along three axes, in a supercell of 288 atoms whose shortest repeat is 18.1 Å. On a mesh of 12×10×4 wave vectors, which avoids Γ, the frequencies reach 25.31 THz and average 8.44 THz. As interpolated, the lowest is imaginary, at 0.45i THz, and the 0.14% of the modes that are imaginary or under 0.1 THz are left out of every sum.

The softest interpolated modes were calculated again in supercells that hold their wave vectors, which are given in the conventional cell's reciprocal axes.

| q | Atoms in the supercell | Lowest mode as interpolated (THz) | Calculated directly (THz) |
| --- | --- | --- | --- |
| (1/2, 0, 1/2) | 72 | 0.49i | 0.25i |

The mesh's modes are spread as follows, per atom of the crystal. Each mode is divided among the elements by their shares of its kinetic energy.

| Frequency (THz) | All | O | K | Se | Ag |
| --- | --- | --- | --- | --- | --- |
| 0.00 to 0.84 | 0.0407 | 0.0099 | 0.0091 | 0.0093 | 0.0124 |
| 0.84 to 1.69 | 0.2360 | 0.0520 | 0.0410 | 0.0512 | 0.0918 |
| 1.69 to 2.53 | 0.3111 | 0.0801 | 0.0759 | 0.0793 | 0.0758 |
| 2.53 to 3.37 | 0.3324 | 0.1044 | 0.1180 | 0.0818 | 0.0282 |
| 3.37 to 4.22 | 0.3167 | 0.1011 | 0.1463 | 0.0555 | 0.0137 |
| 4.22 to 5.06 | 0.3021 | 0.1127 | 0.1471 | 0.0346 | 0.0076 |
| 5.06 to 5.91 | 0.2630 | 0.0872 | 0.1467 | 0.0248 | 0.0042 |
| 5.91 to 6.75 | 0.1384 | 0.0609 | 0.0596 | 0.0107 | 0.0072 |
| 7.59 to 8.44 | 0.0278 | 0.0229 | 0.0012 | 0.0035 | 0.0002 |
| 9.28 to 10.12 | 0.0278 | 0.0163 | 0.0003 | 0.0054 | 0.0058 |
| 10.97 to 11.81 | 0.2800 | 0.2509 | 0.0018 | 0.0267 | 0.0006 |
| 11.81 to 12.65 | 0.0534 | 0.0478 | 0.0003 | 0.0045 | 0.0008 |
| 12.65 to 13.50 | 0.0832 | 0.0627 | 0.0004 | 0.0201 | 0.0000 |
| 13.50 to 14.34 | 0.0785 | 0.0655 | 0.0004 | 0.0114 | 0.0011 |
| 14.34 to 15.19 | 0.0050 | 0.0043 | 0.0000 | 0.0005 | 0.0001 |
| 21.09 to 21.93 | 0.0278 | 0.0225 | 0.0000 | 0.0053 | 0.0000 |
| 21.93 to 22.78 | 0.0606 | 0.0496 | 0.0000 | 0.0110 | 0.0000 |
| 22.78 to 23.62 | 0.1310 | 0.1066 | 0.0000 | 0.0243 | 0.0000 |
| 23.62 to 24.46 | 0.0957 | 0.0781 | 0.0000 | 0.0175 | 0.0000 |
| 24.46 to 25.31 | 0.1848 | 0.1627 | 0.0001 | 0.0219 | 0.0000 |

#### Heat capacity and entropy

With x = hν/kT, a mode adds k·x²eˣ/(eˣ − 1)² to the heat capacity, k[x/(eˣ − 1) − ln(1 − e⁻ˣ)] to the entropy, and hν/2 + kT ln(1 − e⁻ˣ) to the free energy. These are averaged over the mesh, and given per atom. The mean square frequency is 130.49 THz², which corresponds to a Debye temperature of (h/k)·√(5⟨ν²⟩/3) = 708 K.

| T (K) | Free energy (meV) | Energy (meV) | Entropy (k) | Cv (k) | Cv (J/(g K)) |
| --- | --- | --- | --- | --- | --- |
| 0 | 52.36 | 52.36 | 0.0000 | 0.0000 | 0.0000 |
| 30 | 52.18 | 52.75 | 0.2227 | 0.4418 | 0.0920 |
| 40 | 51.92 | 53.24 | 0.3820 | 0.6749 | 0.1406 |
| 50 | 51.52 | 53.91 | 0.5560 | 0.8884 | 0.1850 |
| 75 | 49.84 | 56.30 | 0.9993 | 1.2977 | 0.2702 |
| 100 | 47.23 | 59.41 | 1.4128 | 1.5734 | 0.3277 |
| 125 | 43.78 | 63.02 | 1.7865 | 1.7736 | 0.3694 |
| 150 | 39.56 | 67.02 | 2.1241 | 1.9292 | 0.4018 |
| 200 | 29.10 | 75.86 | 2.7130 | 2.1631 | 0.4505 |
| 250 | 16.31 | 85.57 | 3.2151 | 2.3348 | 0.4862 |
| 300 | 1.49 | 95.92 | 3.6528 | 2.4650 | 0.5133 |
| 350 | −15.10 | 106.77 | 4.0406 | 2.5645 | 0.5341 |
| 400 | −33.27 | 117.99 | 4.3883 | 2.6410 | 0.5500 |
| 450 | −52.87 | 129.50 | 4.7029 | 2.7004 | 0.5624 |
| 500 | −73.76 | 141.24 | 4.9899 | 2.7469 | 0.5720 |
| 600 | −119.00 | 165.22 | 5.4971 | 2.8134 | 0.5859 |
| 700 | −168.30 | 189.66 | 5.9343 | 2.8572 | 0.5950 |
| 800 | −221.12 | 214.42 | 6.3179 | 2.8873 | 0.6013 |
| 900 | −277.06 | 239.40 | 6.6593 | 2.9087 | 0.6058 |
| 1000 | −335.80 | 264.54 | 6.9666 | 2.9245 | 0.6090 |

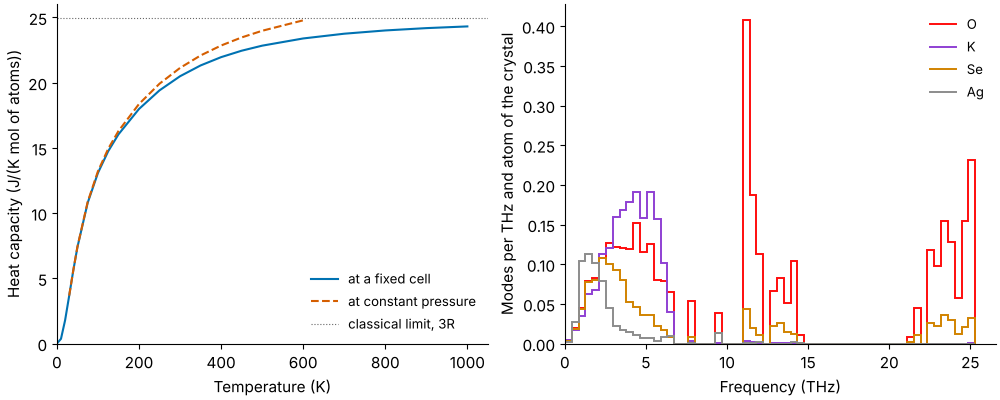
The lattice's heat capacity in S28 (left), and the density of the phonons from which it comes, divided among the elements by their shares of each mode's kinetic energy (right). The curve at constant pressure ends before the strain from warming passes 1.7% in the mean or 3% in one direction.

#### Stiffness

The cell was strained by ±0.6% in each of the six Voigt directions, with shears as engineering strains, and its atoms were relaxed each time. x, y and z are the Cartesian axes in which the conventional cell's unit vectors are a = (1.000, 0.000, 0.000), b = (−0.014, 1.000, 0.000), c = (−0.177, −0.032, 0.984). Stresses are in GPa, and positive in tension.

| Strain | xx | yy | zz | yz | xz | xy | Energy (meV/atom) | Largest shift (Å) |
| --- | --- | --- | --- | --- | --- | --- | --- | --- |
| +xx | 0.331 | 0.108 | 0.156 | 0.013 | 0.010 | −0.019 | 0.111 | 0.022 |
| −xx | −0.340 | −0.114 | −0.164 | −0.015 | −0.010 | 0.020 | 0.113 | 0.021 |
| +yy | 0.108 | 0.224 | 0.118 | −0.004 | −0.001 | −0.008 | 0.075 | 0.017 |
| −yy | −0.114 | −0.236 | −0.126 | 0.004 | 0.001 | 0.007 | 0.078 | 0.017 |
| +zz | 0.156 | 0.117 | 0.313 | −0.019 | 0.006 | 0.003 | 0.106 | 0.046 |
| −zz | −0.164 | −0.126 | −0.333 | 0.024 | −0.007 | −0.005 | 0.111 | 0.036 |
| +yz | 0.014 | −0.005 | −0.024 | 0.078 | 0.007 | −0.001 | 0.026 | 0.016 |
| −yz | −0.014 | 0.003 | 0.019 | −0.076 | −0.008 | 0.001 | 0.026 | 0.017 |
| +xz | 0.010 | −0.001 | 0.006 | 0.008 | 0.090 | 0.008 | 0.030 | 0.016 |
| −xz | −0.010 | 0.001 | −0.007 | −0.008 | −0.091 | −0.009 | 0.030 | 0.016 |
| +xy | −0.019 | −0.008 | 0.003 | −0.002 | 0.009 | 0.067 | 0.022 | 0.013 |
| −xy | 0.019 | 0.006 | −0.005 | 0.001 | −0.008 | −0.068 | 0.022 | 0.013 |

Each column of the stiffness is the difference between two such stresses over 0.012. So C₁₁ = (0.331 − (−0.340))/0.012 = 56.0 GPa. Making the matrix symmetric and giving it the relaxed structure's symmetry changes no entry by more than 0.1 GPa.

| C (GPa) | xx | yy | zz | yz | xz | xy |
| --- | --- | --- | --- | --- | --- | --- |
| xx | 56.0 | 18.5 | 26.7 | 2.3 | 1.6 | −3.2 |
| yy | 18.5 | 38.3 | 20.2 | −0.7 | −0.1 | −1.2 |
| zz | 26.7 | 20.2 | 53.9 | −3.6 | 1.1 | 0.7 |
| yz | 2.3 | −0.7 | −3.6 | 12.8 | 1.3 | −0.2 |
| xz | 1.6 | −0.1 | 1.1 | 1.3 | 15.1 | 1.4 |
| xy | −3.2 | −1.2 | 0.7 | −0.2 | 1.4 | 11.2 |

Its least eigenvalue is 10.2 GPa, so it resists every strain. Its inverse is the compliance S, and one over the sum of S's upper left nine entries is the static bulk modulus under even pressure, 29.2 GPa.

#### Grüneisen parameters

The force constants were calculated again in each of the twelve strained cells. A mode with eigenvector e and angular frequency ω then has γᵢ = −⟨e|∂D/∂εᵢ|e⟩/(2ω²) = −∂ln ω/∂εᵢ, where D is the dynamical matrix, and its volume parameter is the mean of γ along x, y and z. The optical modes at Γ are these. Modes within 0.005 THz share their mean. No separate long-range electric term is added to the phonons, so the splitting of longitudinal from transverse optical modes is missing at Γ and rough near it.

| Mode | THz | Mostly | γ xx | γ yy | γ zz | γ volume |
| --- | --- | --- | --- | --- | --- | --- |
| 4 | 0.87 | Ag 37% | −1.49 | 1.30 | 2.53 | 0.78 |
| 5 | 0.94 | Ag 54% | −1.05 | 0.94 | −0.45 | −0.19 |
| 6 | 1.10 | Ag 35% | −0.23 | 2.14 | 0.69 | 0.87 |
| 7 | 1.17 | Ag 30% | 0.08 | 0.78 | 0.12 | 0.33 |
| 8 | 1.32 | O 28% | −0.02 | 1.31 | 0.23 | 0.50 |
| 9 | 1.48 | Ag 44% | 0.26 | 1.77 | 0.02 | 0.68 |
| 10 | 1.55 | Ag 34% | 0.09 | 1.05 | 0.33 | 0.49 |
| 11 | 1.61 | Ag 38% | 0.36 | 2.76 | 1.06 | 1.39 |
| 12 | 1.88 | Ag 45% | 0.33 | 0.81 | 1.81 | 0.98 |
| 13 | 1.94 | Ag 33% | −0.12 | 1.23 | 4.15 | 1.75 |
| 14 | 1.99 | Ag 53% | 1.00 | 1.26 | 3.22 | 1.83 |
| 15 | 2.05 | Se 31% | −0.07 | 1.69 | 1.00 | 0.87 |
| 16 | 2.08 | Ag 41% | 1.01 | 2.23 | 4.75 | 2.66 |
| 17 | 2.26 | O 37% | 0.12 | 0.27 | 0.50 | 0.29 |
| 18 | 2.35 | K 45% | 2.39 | 1.75 | 2.63 | 2.26 |
| 19 | 2.38 | O 37% | 0.98 | 1.49 | 1.30 | 1.26 |
| 20 | 2.45 | K 33% | 1.99 | 1.10 | 1.15 | 1.42 |
| 21 | 2.51 | Ag 51% | 2.72 | 0.65 | 0.50 | 1.29 |
| 22 | 2.54 | Se 38% | 1.27 | 1.78 | 1.07 | 1.37 |
| 23 | 2.61 | O 29% | 0.59 | 1.11 | 0.73 | 0.81 |
| 24 | 2.72 | O 38% | −0.54 | 0.58 | 0.21 | 0.09 |
| 25 | 2.77 | O 37% | 0.19 | 0.66 | 0.68 | 0.51 |
| 26 | 2.81 | O 46% | 1.90 | 1.88 | 1.46 | 1.75 |
| 27 | 2.86 | K 36% | 1.46 | 1.42 | 1.68 | 1.52 |
| 28 | 2.91 | K 46% | −0.13 | 1.11 | 0.08 | 0.35 |
| 29 | 2.96 | K 35% | 1.07 | 1.71 | 1.38 | 1.39 |
| 30 | 3.04 | K 44% | 0.79 | 1.48 | 2.24 | 1.50 |
| 31 | 3.12 | K 46% | 0.97 | 1.34 | 1.28 | 1.20 |
| 32 | 3.21 | K 38% | 2.04 | 0.98 | 2.13 | 1.72 |
| 33 | 3.31 | K 46% | 1.67 | 2.09 | 1.75 | 1.84 |
| 34 | 3.37 | O 45% | 2.04 | 2.43 | 1.11 | 1.86 |
| 35 | 3.46 | O 39% | 1.19 | 1.77 | 1.71 | 1.56 |
| 36 | 3.54 | K 44% | 1.64 | 1.36 | 1.67 | 1.56 |
| 37 | 3.64 | K 63% | 2.91 | 2.14 | 2.10 | 2.38 |
| 38 | 3.73 | K 51% | 1.87 | 1.07 | 1.62 | 1.52 |
| 39 | 3.78 | K 53% | 2.37 | 1.25 | 1.49 | 1.70 |
| 40 | 3.81 | K 55% | 2.67 | 1.67 | 2.21 | 2.19 |
| 41 | 3.87 | O 40% | 2.22 | 1.46 | 2.01 | 1.90 |
| 42 | 3.93 | K 68% | 2.24 | 1.79 | 1.19 | 1.74 |
| 43 | 3.98 | K 51% | 1.82 | 1.73 | 0.86 | 1.47 |
| 44 | 4.12 | O 51% | 1.76 | 2.30 | 1.23 | 1.76 |
| 45 | 4.15 | K 59% | 1.43 | 2.32 | 1.23 | 1.66 |
| 46 | 4.25 | O 52% | 1.71 | 2.97 | 1.12 | 1.93 |
| 47 | 4.31 | K 52% | 1.43 | 1.45 | 1.76 | 1.55 |
| 48 | 4.35 | K 44% | 1.78 | 1.82 | 1.99 | 1.86 |
| 49 | 4.45 | O 45% | 1.81 | 2.21 | 1.71 | 1.91 |
| 50 | 4.51 | O 52% | 2.56 | 1.87 | 1.86 | 2.10 |
| 51 | 4.54 | K 46% | 2.03 | 1.92 | 1.40 | 1.78 |
| 52 | 4.67 | K 60% | 1.83 | 1.51 | 1.40 | 1.58 |
| 53 | 4.69 | K 48% | 1.81 | 1.48 | 1.43 | 1.58 |
| 54 | 4.77 | K 46% | 1.93 | 2.14 | 1.49 | 1.85 |
| 55 | 4.92 | O 45% | 1.92 | 2.44 | 3.06 | 2.47 |
| 56 | 4.97 | K 50% | 2.41 | 1.53 | 2.38 | 2.11 |
| 57 | 5.06 | K 52% | 3.89 | 2.50 | 1.56 | 2.65 |
| 58 | 5.21 | K 60% | 2.38 | 1.62 | 2.38 | 2.12 |
| 59 | 5.23 | K 54% | 2.04 | 1.77 | 2.29 | 2.04 |
| 60 | 5.28 | K 57% | 2.21 | 1.75 | 2.05 | 2.00 |
| 61 | 5.40 | K 48% | 1.94 | 1.71 | 1.44 | 1.70 |
| 62 | 5.51 | K 57% | 1.19 | 1.20 | 2.36 | 1.58 |
| 63 | 5.51 | K 76% | 2.49 | 1.22 | 1.59 | 1.77 |
| 64 | 5.69 | K 51% | 2.02 | 1.45 | 1.67 | 1.71 |
| 65 | 5.84 | K 47% | 2.37 | 1.44 | 1.75 | 1.85 |
| 66 | 5.89 | K 54% | 1.14 | 1.19 | 1.56 | 1.29 |
| 67 | 6.12 | K 72% | 1.83 | 1.47 | 1.27 | 1.52 |
| 68 | 6.18 | O 46% | 1.48 | 1.24 | 2.05 | 1.59 |
| 69 | 6.40 | O 46% | 1.43 | 2.04 | 2.82 | 2.10 |
| 70 | 6.56 | O 64% | 1.03 | 1.09 | 2.52 | 1.55 |
| 71 | 7.88 | O 82% | 0.99 | 0.78 | 0.95 | 0.91 |
| 72 | 9.36 | O 58% | 0.82 | 0.54 | 0.69 | 0.68 |
| 73 | 10.98 | O 89% | 0.43 | 0.20 | 0.35 | 0.33 |
| 74 | 11.03 | O 90% | 0.46 | 0.34 | 0.28 | 0.36 |
| 75 | 11.06 | O 89% | 0.42 | 0.33 | 0.38 | 0.38 |
| 76 | 11.14 | O 89% | 0.54 | 0.26 | 0.15 | 0.31 |
| 77 | 11.20 | O 89% | 0.53 | 0.30 | 0.10 | 0.31 |
| 78 | 11.28 | O 91% | 0.54 | 0.31 | 0.28 | 0.37 |
| 79 | 11.36 | O 91% | 0.32 | 0.32 | 0.44 | 0.36 |
| 80 | 11.39 | O 91% | 0.75 | 0.36 | 0.38 | 0.50 |
| 81 | 11.54 | O 89% | 0.25 | 0.21 | 0.56 | 0.34 |
| 82 | 11.77 | O 84% | 0.18 | 0.10 | 0.35 | 0.21 |
| 83 | 11.95 | O 92% | 0.30 | 0.15 | 0.43 | 0.29 |
| 84 | 12.05 | O 92% | 0.63 | 0.18 | 0.18 | 0.33 |
| 85 | 12.79 | O 73% | 0.29 | 0.27 | 0.36 | 0.31 |
| 86 | 12.93 | O 73% | 0.33 | 0.30 | 0.20 | 0.28 |
| 87 | 13.36 | O 76% | 0.40 | 0.30 | 0.17 | 0.29 |
| 88 | 13.59 | O 77% | 0.40 | 0.32 | 0.35 | 0.35 |
| 89 | 13.95 | O 86% | 0.26 | 0.28 | 0.41 | 0.32 |
| 90 | 14.22 | O 87% | 0.33 | 0.26 | 0.56 | 0.38 |
| 91 | 21.45 | O 81% | 0.12 | 0.00 | 0.30 | 0.14 |
| 92 | 22.48 | O 82% | 0.25 | 0.10 | 0.45 | 0.27 |
| 93 | 22.63 | O 81% | 0.25 | 0.08 | 0.33 | 0.22 |
| 94 | 22.78 | O 81% | 0.27 | 0.13 | 0.35 | 0.25 |
| 95 | 22.83 | O 82% | 0.27 | 0.08 | 0.38 | 0.25 |
| 96 | 23.25 | O 81% | 0.10 | 0.02 | 0.21 | 0.11 |
| 97 | 23.31 | O 81% | 0.53 | 0.20 | 0.22 | 0.32 |
| 98 | 23.41 | O 81% | 0.25 | 0.10 | 0.30 | 0.22 |
| 99 | 23.57 | O 81% | 0.47 | 0.18 | 0.33 | 0.33 |
| 100 | 23.62 | O 81% | 0.31 | 0.11 | 0.33 | 0.25 |
| 101 | 24.08 | O 83% | 0.26 | 0.13 | 0.23 | 0.21 |
| 102 | 24.61 | O 89% | 0.23 | 0.10 | 0.23 | 0.19 |
| 103 | 24.74 | O 89% | 0.21 | 0.11 | 0.33 | 0.22 |
| 104 | 24.80 | O 88% | 0.28 | 0.12 | 0.23 | 0.21 |
| 105 | 24.95 | O 89% | 0.41 | 0.18 | 0.23 | 0.28 |
| 106 | 25.00 | O 89% | 0.32 | 0.17 | 0.19 | 0.23 |
| 107 | 25.13 | O 87% | 0.33 | 0.14 | 0.24 | 0.24 |
| 108 | 25.16 | O 84% | 0.31 | 0.16 | 0.30 | 0.26 |

Over the whole mesh, with the branches numbered by frequency at each wave vector:

| Branch | Range (THz) | Mean γ | Its standard deviation | Heat capacity at 300 K (k) | Mostly |
| --- | --- | --- | --- | --- | --- |
| 1 | 0.45i to 0.87 | −1.61 | 13.52 | 0.853 | Ag 28% |
| 2 | 0.21 to 1.09 | 1.41 | 1.14 | 0.999 | Ag 39% |
| 3 | 0.31 to 1.17 | 1.15 | 0.89 | 0.998 | Ag 50% |
| 4 | 0.68 to 1.28 | 0.97 | 0.61 | 0.997 | Ag 48% |
| 5 | 0.84 to 1.35 | 0.74 | 0.49 | 0.997 | Ag 39% |
| 6 | 0.98 to 1.46 | 0.60 | 0.43 | 0.996 | Ag 35% |
| 7 | 1.13 to 1.53 | 0.73 | 0.52 | 0.996 | Ag 33% |
| 8 | 1.33 to 1.61 | 0.88 | 0.36 | 0.995 | Ag 31% |
| 9 | 1.43 to 1.64 | 0.76 | 0.34 | 0.995 | Ag 36% |
| 10 | 1.50 to 1.75 | 0.83 | 0.34 | 0.994 | Ag 32% |
| 11 | 1.59 to 1.84 | 0.99 | 0.34 | 0.994 | Ag 32% |
| 12 | 1.73 to 1.92 | 1.09 | 0.30 | 0.993 | Ag 32% |
| 13 | 1.82 to 2.00 | 1.12 | 0.30 | 0.992 | Ag 31% |
| 14 | 1.87 to 2.07 | 1.09 | 0.34 | 0.992 | Ag 30% |
| 15 | 1.97 to 2.15 | 1.06 | 0.33 | 0.991 | Ag 28% |
| 16 | 2.05 to 2.23 | 1.14 | 0.34 | 0.990 | Ag 26% |
| 17 | 2.12 to 2.29 | 1.06 | 0.36 | 0.990 | O 27% |
| 18 | 2.19 to 2.35 | 1.19 | 0.35 | 0.989 | K 27% |
| 19 | 2.25 to 2.40 | 1.30 | 0.39 | 0.988 | K 30% |
| 20 | 2.32 to 2.47 | 1.35 | 0.42 | 0.988 | K 31% |
| 21 | 2.39 to 2.54 | 1.28 | 0.36 | 0.987 | K 30% |
| 22 | 2.49 to 2.61 | 1.11 | 0.32 | 0.986 | O 28% |
| 23 | 2.56 to 2.73 | 1.03 | 0.26 | 0.985 | O 31% |
| 24 | 2.63 to 2.77 | 1.04 | 0.32 | 0.985 | O 32% |
| 25 | 2.69 to 2.88 | 1.15 | 0.34 | 0.984 | O 33% |
| 26 | 2.75 to 2.93 | 1.24 | 0.33 | 0.983 | O 33% |
| 27 | 2.79 to 3.02 | 1.22 | 0.36 | 0.982 | O 34% |
| 28 | 2.86 to 3.09 | 1.26 | 0.33 | 0.981 | K 37% |
| 29 | 2.93 to 3.16 | 1.39 | 0.30 | 0.981 | K 39% |
| 30 | 2.98 to 3.23 | 1.44 | 0.28 | 0.980 | K 41% |
| 31 | 3.06 to 3.30 | 1.44 | 0.27 | 0.979 | K 42% |
| 32 | 3.13 to 3.36 | 1.54 | 0.22 | 0.978 | K 40% |
| 33 | 3.22 to 3.43 | 1.47 | 0.18 | 0.977 | K 39% |
| 34 | 3.29 to 3.47 | 1.47 | 0.22 | 0.976 | K 41% |
| 35 | 3.38 to 3.51 | 1.58 | 0.23 | 0.975 | K 41% |
| 36 | 3.42 to 3.57 | 1.63 | 0.24 | 0.974 | K 44% |
| 37 | 3.51 to 3.67 | 1.85 | 0.30 | 0.973 | K 47% |
| 38 | 3.59 to 3.74 | 1.67 | 0.23 | 0.972 | K 43% |
| 39 | 3.66 to 3.80 | 1.70 | 0.16 | 0.971 | K 46% |
| 40 | 3.73 to 3.89 | 1.80 | 0.22 | 0.969 | K 47% |
| 41 | 3.82 to 4.00 | 1.80 | 0.20 | 0.968 | K 45% |
| 42 | 3.91 to 4.09 | 1.77 | 0.19 | 0.967 | K 48% |
| 43 | 3.98 to 4.14 | 1.81 | 0.20 | 0.965 | K 49% |
| 44 | 4.06 to 4.25 | 1.78 | 0.14 | 0.964 | K 51% |
| 45 | 4.13 to 4.32 | 1.71 | 0.14 | 0.963 | K 54% |
| 46 | 4.17 to 4.38 | 1.70 | 0.14 | 0.962 | K 48% |
| 47 | 4.28 to 4.43 | 1.80 | 0.15 | 0.961 | K 45% |
| 48 | 4.31 to 4.48 | 1.81 | 0.15 | 0.959 | K 47% |
| 49 | 4.40 to 4.53 | 1.86 | 0.20 | 0.958 | K 48% |
| 50 | 4.47 to 4.65 | 1.89 | 0.18 | 0.957 | K 49% |
| 51 | 4.54 to 4.71 | 2.08 | 0.28 | 0.956 | K 51% |
| 52 | 4.59 to 4.79 | 1.95 | 0.23 | 0.954 | K 51% |
| 53 | 4.68 to 4.90 | 1.85 | 0.17 | 0.952 | K 53% |
| 54 | 4.76 to 4.99 | 1.98 | 0.18 | 0.951 | K 48% |
| 55 | 4.90 to 5.07 | 2.10 | 0.19 | 0.949 | K 48% |
| 56 | 4.97 to 5.13 | 1.98 | 0.21 | 0.947 | K 46% |
| 57 | 5.05 to 5.19 | 2.02 | 0.25 | 0.946 | K 51% |
| 58 | 5.11 to 5.30 | 2.00 | 0.20 | 0.944 | K 53% |
| 59 | 5.21 to 5.35 | 1.94 | 0.16 | 0.943 | K 52% |
| 60 | 5.27 to 5.44 | 1.86 | 0.12 | 0.941 | K 54% |
| 61 | 5.35 to 5.51 | 1.85 | 0.13 | 0.939 | K 60% |
| 62 | 5.44 to 5.59 | 1.79 | 0.15 | 0.938 | K 61% |
| 63 | 5.49 to 5.67 | 1.79 | 0.15 | 0.936 | K 63% |
| 64 | 5.58 to 5.74 | 1.79 | 0.18 | 0.934 | K 57% |
| 65 | 5.68 to 5.88 | 1.82 | 0.10 | 0.932 | K 57% |
| 66 | 5.90 to 6.07 | 1.41 | 0.07 | 0.927 | K 52% |
| 67 | 6.03 to 6.21 | 1.58 | 0.14 | 0.924 | K 57% |
| 68 | 6.15 to 6.35 | 1.67 | 0.15 | 0.921 | O 44% |
| 69 | 6.29 to 6.54 | 1.80 | 0.19 | 0.917 | K 46% |
| 70 | 6.54 to 6.74 | 1.47 | 0.07 | 0.911 | O 64% |
| 71 | 7.85 to 7.90 | 0.94 | 0.02 | 0.878 | O 82% |
| 72 | 9.35 to 9.39 | 0.67 | 0.02 | 0.832 | O 59% |
| 73 | 10.97 to 11.02 | 0.37 | 0.03 | 0.778 | O 89% |
| 74 | 11.00 to 11.05 | 0.38 | 0.02 | 0.776 | O 90% |
| 75 | 11.04 to 11.13 | 0.36 | 0.02 | 0.774 | O 90% |
| 76 | 11.09 to 11.20 | 0.34 | 0.01 | 0.772 | O 90% |
| 77 | 11.14 to 11.25 | 0.35 | 0.02 | 0.771 | O 90% |
| 78 | 11.28 to 11.41 | 0.36 | 0.02 | 0.766 | O 91% |
| 79 | 11.29 to 11.47 | 0.41 | 0.04 | 0.764 | O 90% |
| 80 | 11.36 to 11.55 | 0.40 | 0.03 | 0.763 | O 90% |
| 81 | 11.44 to 11.57 | 0.35 | 0.01 | 0.760 | O 90% |
| 82 | 11.60 to 11.80 | 0.26 | 0.04 | 0.753 | O 87% |
| 83 | 11.80 to 11.96 | 0.29 | 0.02 | 0.747 | O 89% |
| 84 | 11.99 to 12.12 | 0.24 | 0.04 | 0.740 | O 90% |
| 85 | 12.80 to 13.08 | 0.31 | 0.01 | 0.708 | O 75% |
| 86 | 12.94 to 13.31 | 0.29 | 0.01 | 0.701 | O 75% |
| 87 | 13.19 to 13.57 | 0.27 | 0.01 | 0.692 | O 76% |
| 88 | 13.46 to 13.77 | 0.38 | 0.02 | 0.684 | O 77% |
| 89 | 13.96 to 14.27 | 0.30 | 0.02 | 0.666 | O 87% |
| 90 | 14.11 to 14.45 | 0.40 | 0.02 | 0.660 | O 87% |
| 91 | 21.46 to 21.93 | 0.16 | 0.01 | 0.399 | O 81% |
| 92 | 22.48 to 22.58 | 0.27 | 0.01 | 0.374 | O 82% |
| 93 | 22.55 to 22.77 | 0.25 | 0.01 | 0.369 | O 82% |
| 94 | 22.72 to 22.92 | 0.22 | 0.02 | 0.365 | O 82% |
| 95 | 22.82 to 23.06 | 0.24 | 0.02 | 0.361 | O 82% |
| 96 | 23.23 to 23.35 | 0.18 | 0.03 | 0.352 | O 81% |
| 97 | 23.31 to 23.70 | 0.23 | 0.05 | 0.345 | O 81% |
| 98 | 23.37 to 23.74 | 0.23 | 0.03 | 0.344 | O 81% |
| 99 | 23.56 to 23.84 | 0.27 | 0.03 | 0.340 | O 81% |
| 100 | 23.62 to 24.17 | 0.25 | 0.02 | 0.334 | O 81% |
| 101 | 23.77 to 24.34 | 0.22 | 0.03 | 0.329 | O 82% |
| 102 | 24.13 to 24.66 | 0.21 | 0.03 | 0.318 | O 86% |
| 103 | 24.62 to 24.80 | 0.19 | 0.02 | 0.312 | O 88% |
| 104 | 24.77 to 24.90 | 0.23 | 0.01 | 0.308 | O 89% |
| 105 | 24.87 to 24.97 | 0.23 | 0.01 | 0.306 | O 89% |
| 106 | 24.95 to 25.04 | 0.24 | 0.01 | 0.304 | O 89% |
| 107 | 25.01 to 25.14 | 0.23 | 0.02 | 0.302 | O 88% |
| 108 | 25.07 to 25.31 | 0.27 | 0.03 | 0.299 | O 87% |

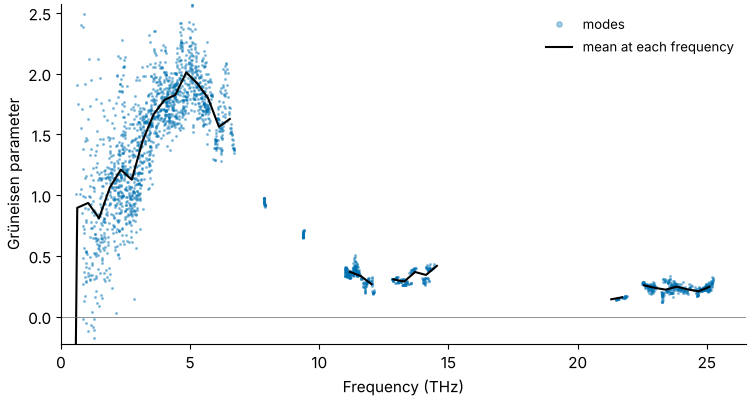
The volume Grüneisen parameters of 2,500 modes of S28 picked at random from the mesh, of which 18 lie outside the plot. A positive one softens as the crystal swells. Modes with a negative one hold 0.7% of the heat capacity at 300 K.

#### Expansion to first order

Warming at a fixed cell builds up a thermal pressure, positive in compression, whose slope with temperature is Σ c·γᵢ/V over the modes, where c is a mode's heat capacity. Letting the cell yield turns that into α = S·Σ c·γ/V. At 300 K, Cv = 2.4650 k per atom and V = 17.865 Å³ per atom, so Cv/V = 1.9050 MPa/K.

| Direction | γ, weighted by heat capacity | Thermal pressure's slope (MPa/K) | α (10⁻⁶/K) |
| --- | --- | --- | --- |
| xx | 0.915 | 1.742 | 1.32 |
| yy | 1.265 | 2.409 | 46.53 |
| zz | 1.351 | 2.574 | 30.96 |
| yz | 0.037 | 0.070 | 17.88 |
| xz | −0.060 | −0.115 | −12.26 |
| xy | 0.040 | 0.077 | 12.22 |

The first three add up to a volume coefficient of 78.8×10⁻⁶/K, and the shears are engineering strains. The tensor's principal values are −1.2, 29.2, 50.8×10⁻⁶/K. Zero-point motion alone swells the static cell by 0.99% in volume. The heat capacity at constant pressure adds T·V·α·C·α, which is 0.0767 k per atom at 300 K.

| T (K) | γ = αBV/Cv | α along a (10⁻⁶/K) | along b | along c | α volume | Volume over the static one (%) | Cp (J/(K mol of atoms)) |
| --- | --- | --- | --- | --- | --- | --- | --- |
| 30 | 1.149 | −15.40 | 12.61 | 15.53 | 13.43 | 1.002 | 3.680 |
| 40 | 1.254 | −14.22 | 18.38 | 17.75 | 22.40 | 1.020 | 5.626 |
| 50 | 1.321 | −12.41 | 23.42 | 19.75 | 31.06 | 1.047 | 7.412 |
| 75 | 1.393 | −8.12 | 32.38 | 23.60 | 47.84 | 1.147 | 10.859 |
| 100 | 1.398 | −5.18 | 37.51 | 26.09 | 58.21 | 1.281 | 13.209 |
| 125 | 1.378 | −3.26 | 40.56 | 27.71 | 64.69 | 1.435 | 14.936 |
| 150 | 1.351 | −1.95 | 42.48 | 28.82 | 68.95 | 1.602 | 16.293 |
| 200 | 1.294 | −0.31 | 44.64 | 30.24 | 74.08 | 1.961 | 18.366 |
| 250 | 1.246 | 0.67 | 45.74 | 31.10 | 76.98 | 2.340 | 19.923 |
| 300 | 1.208 | 1.32 | 46.36 | 31.69 | 78.81 | 2.729 | 21.133 |
| 350 | 1.179 | 1.77 | 46.73 | 32.10 | 80.04 | 3.127 | 22.088 |
| 400 | 1.158 | 2.10 | 46.98 | 32.40 | 80.92 | 3.529 | 22.850 |
| 450 | 1.141 | 2.35 | 47.15 | 32.63 | 81.55 | 3.935 | 23.469 |
| 500 | 1.128 | 2.54 | 47.27 | 32.80 | 82.04 | 4.344 | 23.981 |
| 600 | 1.111 | 2.80 | 47.43 | 33.04 | 82.70 | 5.168 | 24.782 |

Under 30 K the mesh is too coarse for the few modes that count. By 700 K the strain from warming has passed 1.7% in the mean or 3% in one direction, and a theory of first order gives no value.

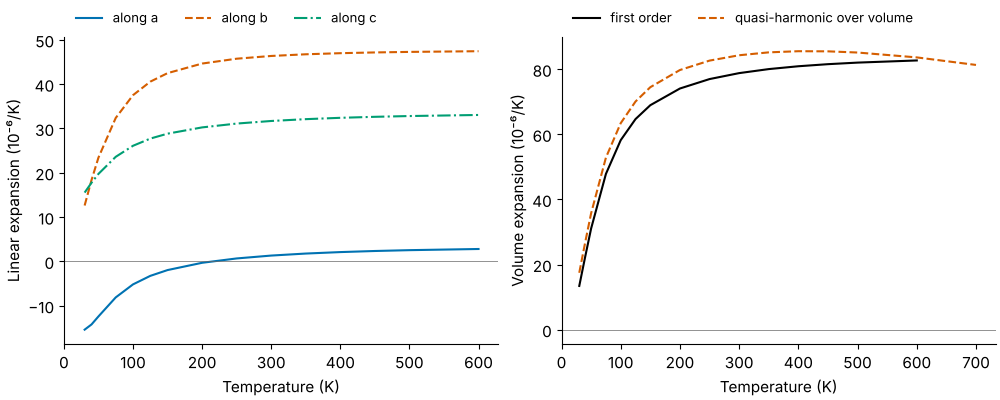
The coefficients of thermal expansion of S28, along the conventional cell's axes to first order (left) and of its volume (right). The first-order curves end before the strain from warming passes 1.7% in the mean or 3% in one direction. The quasi-harmonic curve ends where its least free energy leaves the volumes in the fit, or at 1,000 K.

#### The quasi-harmonic approximation over volume

At each of these volumes the cell's shape and the atoms were relaxed in the static potential, and the phonons were calculated again. Energies are in meV per atom, the static one being measured from the static minimum.

| Change (%) | Volume (Å³/atom) | Static energy | Static pressure (GPa) | Lowest mode (THz) | Mean (THz) | Phonons' free energy at 0 K | 300 K | 600 K | 900 K | In the fit |
| --- | --- | --- | --- | --- | --- | --- | --- | --- | --- | --- |
| −3.5 | 17.239 | 2.18 | 1.165 | 0.62i | 8.631 | 53.55 | 4.73 | −112.82 | −267.85 | no |
| −2.0 | 17.507 | 0.69 | 0.632 | 0.55i | 8.546 | 53.02 | 3.31 | −115.52 | −271.86 | yes |
| −1.0 | 17.686 | 0.17 | 0.303 | 0.50i | 8.493 | 52.69 | 2.45 | −117.15 | −274.30 | yes |
| 0.0 | 17.865 | 0.00 | 0.000 | 0.47i | 8.440 | 52.36 | 1.49 | −119.00 | −277.06 | yes |
| 1.0 | 18.043 | 0.16 | −0.281 | 0.42i | 8.389 | 52.04 | 0.57 | −120.75 | −279.68 | yes |
| 2.0 | 18.222 | 0.62 | −0.540 | 0.41i | 8.340 | 51.74 | −0.36 | −122.53 | −282.33 | yes |
| 3.5 | 18.490 | 1.82 | −0.887 | 0.46i | 8.270 | 51.30 | −1.67 | −125.02 | −286.00 | yes |
| 5.0 | 18.758 | 3.56 | −1.182 | 0.50i | 8.208 | 50.92 | −2.82 | −127.16 | −289.14 | yes |
| 7.0 | 19.115 | 6.58 | −1.518 | 0.47i | 8.134 | 50.46 | −4.27 | −129.95 | −293.30 | yes |
| 9.5 | 19.562 | 11.31 | −1.864 | 0.45i | 8.047 | 49.92 | −6.06 | −133.37 | −298.37 | no |

Modes that are imaginary or under 0.1 THz are left out of the sums, and take their entropy with them. So the fit uses the longest run of volumes round the static one in which a real lowest mode keeps a third of its frequency, the share that is left out changes by under 0.05%, the cell relaxed, and the results lie on smooth curves.

The static energy is fitted by a third-order Birch–Murnaghan curve, which gives the calculated pressures within 0.01 GPa, and the phonons' free energy by a parabola, which misses it at 300 K by at most 0.066 meV per atom. Their sum F is least at the equilibrium volume. There B = V·∂²F/∂V², α = (∂s/∂V)/B with s the entropy, and Cp = Cv + T·V·B·α².

| T (K) | Volume (Å³/atom) | B (GPa) | α volume (10⁻⁶/K) | The same to first order | Cp (J/(K mol of atoms)) |
| --- | --- | --- | --- | --- | --- |
| 0 | 18.0388 | 28.5 | 0.0 | 0.0 | 0.000 |
| 50 | 18.0520 | 28.4 | 35.7 | 31.1 | 7.545 |
| 75 | 18.0721 | 28.2 | 52.9 | 47.8 | 10.998 |
| 100 | 18.0986 | 27.9 | 63.4 | 58.2 | 13.335 |
| 125 | 18.1292 | 27.7 | 70.1 | 64.7 | 15.050 |
| 150 | 18.1622 | 27.5 | 74.5 | 69.0 | 16.397 |
| 200 | 18.2325 | 27.0 | 79.8 | 74.1 | 18.454 |
| 250 | 18.3069 | 26.6 | 82.7 | 77.0 | 19.995 |
| 300 | 18.3832 | 26.2 | 84.3 | 78.8 | 21.187 |
| 350 | 18.4616 | 25.8 | 85.2 | 80.0 | 22.118 |
| 400 | 18.5404 | 25.4 | 85.5 | 80.9 | 22.851 |
| 450 | 18.6200 | 25.1 | 85.5 | 81.6 | 23.434 |
| 500 | 18.6996 | 24.8 | 85.1 | 82.0 | 23.903 |
| 600 | 18.8579 | 24.4 | 83.6 | 82.7 | 24.594 |
| 700 | 19.0143 | 24.0 | 81.3 | none | 25.061 |

By 800 K the least free energy has left the volumes in the fit, and no value is given.

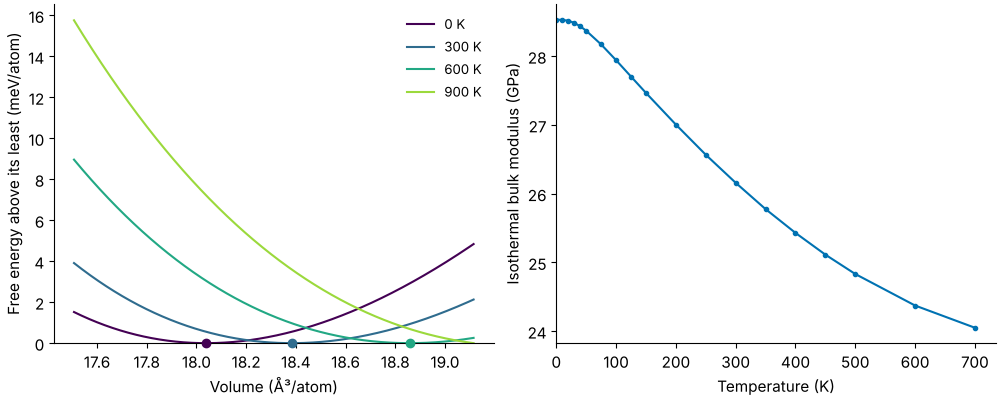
The fitted quasi-harmonic free energy of S28 against volume, each curve measured from its own lowest value, with a dot on each minimum that lies inside the range (left). The bulk modulus is the curvature at the minimum (right).

#### Error bars

The first-order calculation was repeated with a supercell of 144 atoms, a mesh of 8×8×4 and strains of ±1.0%. Its lowest mode is 0.52i THz. At 300 K the two runs give the following.

| Run | α along a (10⁻⁶/K) | along b | along c | α volume | γ = αBV/Cv | Static B (GPa) | Cp (J/(K mol of atoms)) | Entropy (J/(K mol of atoms)) |
| --- | --- | --- | --- | --- | --- | --- | --- | --- |
| Main | 1.32 | 46.36 | 31.69 | 78.81 | 1.21 | 29.20 | 21.13 | 30.37 |
| Repeated | 8.92 | 48.78 | 28.00 | 84.09 | 1.29 | 29.24 | 21.15 | 30.28 |

The fit over volume was repeated without an outer volume.

| Fit | B (GPa) | α volume (10⁻⁶/K) |
| --- | --- | --- |
| All volumes | 26.16 | 84.29 |
| Without the smallest | 26.94 | 82.45 |
| Without the largest | 25.50 | 87.27 |

The potential was tested against r²SCAN+rVV10 in a cell of 36 atoms of S28, at rest and with every atom moved at random by about 0.06 Å along each axis, one way and then the opposite way. The part of the forces that changes sign is harmonic, and the part that keeps its sign is anharmonic.

| Part | DFT's rms force (eV/Å) | The potential's over DFT's, by least squares | Rms miss |
| --- | --- | --- | --- |
| Harmonic | 1.3075 | 0.99 | 3% |
| Anharmonic | 0.3755 | 0.99 | 2% |

Scaling each set of constants to match DFT gives a further row. The expansion goes as the cubic constants over the square of the harmonic ones, γ as their plain ratio, B as the harmonic ones, and the entropy as −1.5R times their logarithm.

| Value | Source | Arithmetic | Change |
| --- | --- | --- | --- |
| Volume expansion, first order (10⁻⁶/K) | supercell, mesh and strain | 84.09 − 78.81 | 5.28 |
| Volume expansion, first order (10⁻⁶/K) | the two theories | 84.29 − 78.81 | 5.48 |
| Volume expansion, first order (10⁻⁶/K) | the potential against DFT | 78.81 × (0.99²/0.99 − 1) | −0.79 |
| Volume expansion, quasi-harmonic over volume (10⁻⁶/K) | the two theories | 78.81 − 84.29 | −5.48 |
| Volume expansion, quasi-harmonic over volume (10⁻⁶/K) | the fit's range | 87.27 − 84.29 | 2.98 |
| Volume expansion, quasi-harmonic over volume (10⁻⁶/K) | the potential against DFT | 84.29 × (0.99²/0.99 − 1) | −0.84 |
| Grüneisen parameter, αBV/Cv | supercell, mesh and strain | 1.29 − 1.21 | 0.08 |
| Grüneisen parameter, αBV/Cv | the two theories | 5.48 × 0.0153, which is BV/Cv in 10⁶ K | 0.08 |
| Grüneisen parameter, αBV/Cv | the potential against DFT | 1.21 × (0.99/0.99 − 1) | 0.00 |
| Cp (J/(K mol of atoms)) | supercell, mesh and strain | 21.15 − 21.13 | 0.02 |
| Cp (J/(K mol of atoms)) | the expansion's bar | 2 × 7.65/81.21 × 0.64, which is Cp − Cv; 81.21 is the sum of the principal expansions without their signs | 0.12 |
| Vibrational entropy (J/(K mol of atoms)) | supercell, mesh and strain | 30.28 − 30.37 | −0.09 |
| Vibrational entropy (J/(K mol of atoms)) | the potential against DFT | 1.5R × ln 0.99 | −0.13 |
| Static bulk modulus (GPa) | supercell, mesh and strain | 29.24 − 29.20 | 0.04 |
| Static bulk modulus (GPa) | the potential against DFT | 29.20 × (1/0.99 − 1) | 0.29 |
| Bulk modulus, quasi-harmonic over volume (GPa) | the fit's range | 26.94 − 26.16 | 0.78 |
| Bulk modulus, quasi-harmonic over volume (GPa) | the potential against DFT | 26.16 × (1/0.99 − 1) | 0.26 |

A value's bar is the root of the sum of the squares of its changes, and at least one in the last place that is printed.

### The polymorph's values

| At 300 K | Value | Error bar | The bar covers |
| --- | --- | --- | --- |
| Volume expansion, first order (10⁻⁶/K) | 78.8 | ±7.7 | supercell, mesh and strain; the two theories; the potential against DFT |
| Volume expansion, quasi-harmonic over volume (10⁻⁶/K) | 84.3 | ±6.3 | the two theories; the fit's range; the potential against DFT |
| Grüneisen parameter, αBV/Cv | 1.21 | ±0.11 | supercell, mesh and strain; the two theories; the potential against DFT |
| Cp (J/(K mol of atoms)) | 21.13 | ±0.12 | supercell, mesh and strain; the expansion's bar |
| Vibrational entropy (J/(K mol of atoms)) | 30.37 | ±0.16 | supercell, mesh and strain; the potential against DFT |
| Static bulk modulus (GPa) | 29.2 | ±0.3 | supercell, mesh and strain; the potential against DFT |
| Bulk modulus, quasi-harmonic over volume (GPa) | 26.2 | ±0.8 | the fit's range; the potential against DFT |
| Cp (J/(g K)) | 0.529 | ±0.003 | supercell, mesh and strain; the expansion's bar |
| Debye temperature of the hot limit, from the mean square frequency (K) | 708 | not calculated | nothing |

The linear expansion of S28 at 300 K, to first order and in 10⁻⁶/K, is:

| Run | Along a | Along b | Along c | Least principal value | Middle | Greatest |
| --- | --- | --- | --- | --- | --- | --- |
| Main | 1.3 | 46.4 | 31.7 | −1.2 | 29.2 | 50.8 |
| Repeated with other settings | 8.9 | 48.8 | 28.0 | 0.5 | 29.0 | 54.5 |

As a test, six supercells were drawn from the harmonic phonons' own distribution of displacements, with zero-point motion. This is the rms force that the harmonic constants miss in them, as a share of the whole, at the first of 100, 300 and 600 K where it passes 40%. A large share need not shift an element's mean frequency much.

| T (K) | All atoms of S28 | O | K | Se | Ag |
| --- | --- | --- | --- | --- | --- |
| 300 | 43% | 46% | 40% | 39% | 45% |

No bar covers anharmonicity beyond the quasi-harmonic level or the functional's error. The test against DFT enters only as overall ratios of the forces in a fixed cell, and strains nothing, so the potential's error can be far over these bars, most of all in the bulk modulus. With the force constants interpolated between the supercell's own wave vectors, S28 has imaginary modes down to 0.49i THz, which are left out of any sum that meets them. At q = (1/2, 0, 1/2) in the conventional cell's reciprocal axes, interpolation gives 0.49i THz, and a supercell that holds that wave vector gives 0.25i THz. So the potential has a weak instability there, and values that hang on the lowest modes are unsure. In S28 43% of the rms force at 300 K isn't harmonic, so its values at that temperature and above are rough. No separate long-range electric term is added to the phonons, so the splitting of longitudinal from transverse optical modes is missing at Γ and rough near it. Values above room temperature assume that the phase survives.



Further known sources of error: the form of the fit or interpolation.

## Powder patterns and thermal motion of polymorph S28

DFT here is VASP in r²SCAN+rVV10.

The phonons here are calculated in the learned interatomic potential that was used for the structure search.

A powder pattern is how a laboratory would recognise the phase. The lines' places follow from the cell by Bragg's law, λ = 2d sin θ, and their strengths from the structure factor F = Σ f·exp(−2π² g·U·g)·exp(2πi g·r), summed over the atoms. Here g is the reciprocal vector of length 1/d, r an atom's place, U its tensor of mean square displacements, and f its scattering strength. For X-rays f starts at the atomic number and falls with sin θ/λ, and for neutrons it's a fixed length, which doesn't grow with the atomic number. Both come from standard tables for neutral, natural atoms. The wavelength is set to λ = 1.5406 Å (copper Kα₁) throughout.

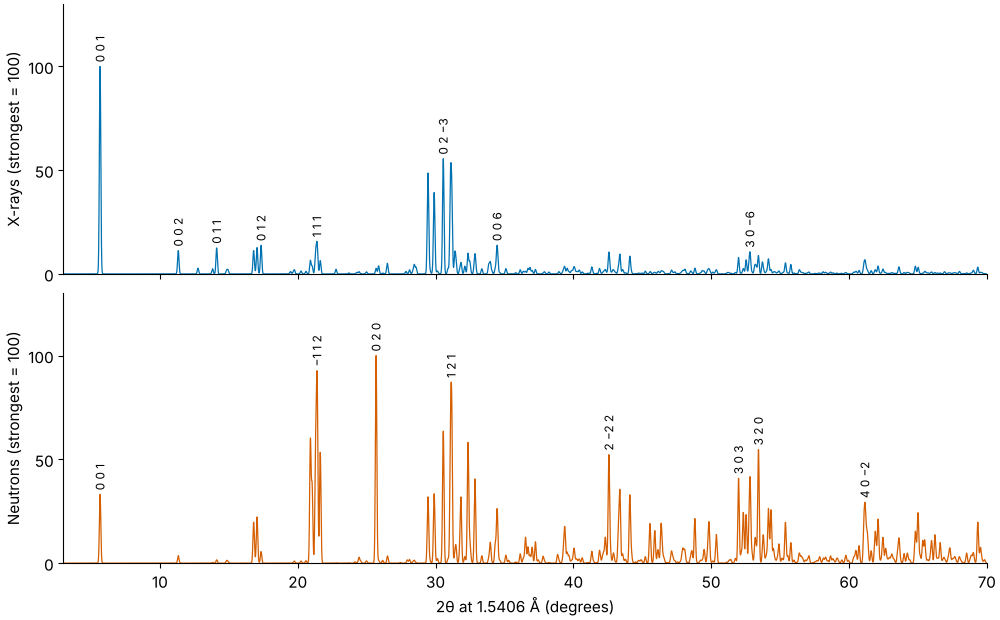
The calculated powder pattern of S28, for X-rays (top) and neutrons (bottom). Lines are given a full width of 0.12°, and some strong peaks are labelled, in the conventional cell of S28, by the reflection that adds the most at their top.

### Polymorph S28

DFT's static cell, in P1, has a = 6.046, b = 6.833 and c = 15.679 Å, with α = 91.8°, β = 99.9° and γ = 90.8°. The thermal strain comes from the learned potential's phonons in twelve strained cells. To first order it is the elastic compliance times Σ E·γ/V, where E is a mode's energy with its zero-point part, γ its Grüneisen tensor and V the volume. At 300 K that gives 0.19%, 1.48% and 1.09% along a, b and c. The cell then has a = 6.057, b = 6.934 and c = 15.849 Å, with α = 91.5°, β = 100.0° and γ = 90.6°, which is 2.7% larger in volume. The fractional coordinates are left as DFT's.

#### Thermal motion

An atom of mass m has U = Σ E·e·e*/(m·ω²), averaged over the mesh's wave vectors and summed over the branches, where E is a mode's energy with its zero-point part and e the atom's part of its eigenvector. These come from the learned potential's harmonic phonons, on a mesh of 12×10×4. A finite mesh misses a little of the longest waves' motion. At 300 K the distinct sites have the following, in Å², with B = 8π²U for the mean.

| Element and Wyckoff letter | x | y | z | Least U | Middle | Greatest | Mean U | B |
| --- | --- | --- | --- | --- | --- | --- | --- | --- |
| O a | 0.1423 | 0.9735 | 0.7769 | 0.0179 | 0.0344 | 0.0494 | 0.0339 | 2.68 |
| O a | 0.7109 | 0.0259 | 0.7174 | 0.0176 | 0.0295 | 0.0527 | 0.0333 | 2.63 |
| O a | 0.8427 | 0.8900 | 0.8751 | 0.0150 | 0.0232 | 0.0511 | 0.0298 | 2.35 |
| O a | 0.6256 | 0.4417 | 0.9605 | 0.0168 | 0.0245 | 0.0277 | 0.0230 | 1.82 |
| O a | 0.5384 | 0.5105 | 0.7921 | 0.0171 | 0.0232 | 0.0370 | 0.0257 | 2.03 |
| O a | 0.2044 | 0.4222 | 0.8772 | 0.0170 | 0.0295 | 0.0497 | 0.0321 | 2.53 |
| O a | 0.4769 | 0.9741 | 0.4244 | 0.0136 | 0.0353 | 0.0502 | 0.0330 | 2.61 |
| O a | 0.0355 | 0.9855 | 0.3757 | 0.0151 | 0.0276 | 0.0723 | 0.0383 | 3.02 |
| O a | 0.2133 | 0.9907 | 0.5431 | 0.0187 | 0.0333 | 0.0654 | 0.0391 | 3.09 |
| O a | 0.9826 | 0.4505 | 0.6400 | 0.0179 | 0.0267 | 0.0306 | 0.0251 | 1.98 |
| O a | 0.8225 | 0.4592 | 0.4709 | 0.0166 | 0.0302 | 0.0370 | 0.0279 | 2.21 |
| O a | 0.5412 | 0.4563 | 0.5829 | 0.0143 | 0.0319 | 0.0363 | 0.0275 | 2.17 |
| O a | 0.7657 | 0.9738 | 0.0621 | 0.0171 | 0.0270 | 0.0474 | 0.0305 | 2.41 |
| O a | 0.3154 | 0.9599 | 0.0494 | 0.0175 | 0.0246 | 0.0613 | 0.0344 | 2.72 |
| O a | 0.5764 | 0.9662 | 0.2022 | 0.0153 | 0.0315 | 0.0430 | 0.0299 | 2.36 |
| O a | 0.3644 | 0.4455 | 0.2849 | 0.0155 | 0.0325 | 0.1059 | 0.0513 | 4.05 |
| O a | 0.1395 | 0.4330 | 0.1249 | 0.0182 | 0.0364 | 0.1878 | 0.0808 | 6.38 |
| O a | 0.9194 | 0.4395 | 0.2569 | 0.0141 | 0.0324 | 0.1168 | 0.0544 | 4.30 |
| K a | 0.0079 | 0.6619 | 0.9970 | 0.0188 | 0.0218 | 0.0296 | 0.0234 | 1.85 |
| K a | 0.3370 | 0.7328 | 0.6678 | 0.0182 | 0.0211 | 0.0299 | 0.0231 | 1.82 |
| K a | 0.3357 | 0.2284 | 0.6856 | 0.0175 | 0.0203 | 0.0318 | 0.0232 | 1.83 |
| K a | 0.2346 | 0.3544 | 0.4401 | 0.0200 | 0.0240 | 0.0493 | 0.0311 | 2.46 |
| K a | 0.7866 | 0.0928 | 0.5568 | 0.0198 | 0.0252 | 0.0430 | 0.0293 | 2.32 |
| K a | 0.6958 | 0.7133 | 0.3357 | 0.0174 | 0.0192 | 0.0282 | 0.0216 | 1.70 |
| K a | 0.6873 | 0.2080 | 0.3362 | 0.0166 | 0.0204 | 0.0271 | 0.0214 | 1.69 |
| K a | 0.5758 | 0.3388 | 0.1199 | 0.0190 | 0.0245 | 0.1026 | 0.0487 | 3.85 |
| K a | 0.1115 | 0.0666 | 0.1982 | 0.0224 | 0.0280 | 0.0416 | 0.0307 | 2.42 |
| Se a | 0.8870 | 0.8614 | 0.7709 | 0.0142 | 0.0163 | 0.0227 | 0.0177 | 1.40 |
| Se a | 0.4440 | 0.5647 | 0.8850 | 0.0145 | 0.0178 | 0.0188 | 0.0170 | 1.35 |
| Se a | 0.2354 | 0.8758 | 0.4469 | 0.0117 | 0.0145 | 0.0217 | 0.0160 | 1.26 |
| Se a | 0.7846 | 0.5628 | 0.5670 | 0.0123 | 0.0153 | 0.0211 | 0.0162 | 1.28 |
| Se a | 0.5577 | 0.8590 | 0.1021 | 0.0146 | 0.0188 | 0.0220 | 0.0185 | 1.46 |
| Se a | 0.1410 | 0.5478 | 0.2221 | 0.0117 | 0.0174 | 0.0279 | 0.0190 | 1.50 |
| Ag a | 0.7362 | 0.1591 | 0.9242 | 0.0188 | 0.0250 | 0.0288 | 0.0242 | 1.91 |
| Ag a | 0.8715 | 0.3501 | 0.7752 | 0.0224 | 0.0286 | 0.0332 | 0.0281 | 2.22 |
| Ag a | 0.2471 | 0.1052 | 0.9232 | 0.0214 | 0.0272 | 0.0612 | 0.0366 | 2.89 |

| T (K) | Mean U of O | Mean U of K | Mean U of Se | Mean U of Ag |
| --- | --- | --- | --- | --- |
| 0 | 0.0056 | 0.0040 | 0.0021 | 0.0028 |
| 100 | 0.0136 | 0.0102 | 0.0062 | 0.0102 |
| 200 | 0.0247 | 0.0190 | 0.0117 | 0.0199 |
| 300 | 0.0361 | 0.0280 | 0.0174 | 0.0296 |
| 400 | 0.0477 | 0.0372 | 0.0231 | 0.0394 |
| 600 | 0.0711 | 0.0556 | 0.0346 | 0.0591 |
| 900 | 0.1063 | 0.0832 | 0.0518 | 0.0886 |

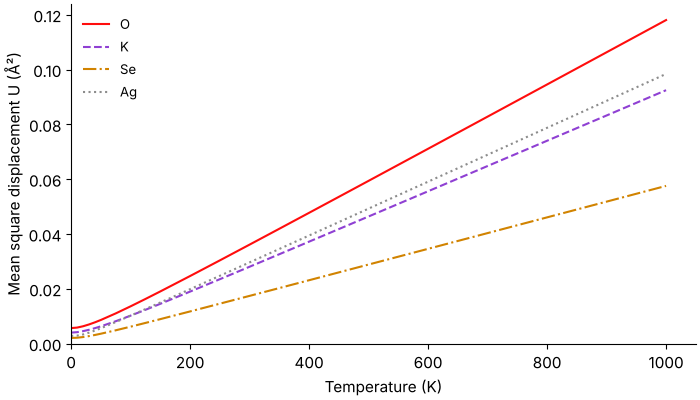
The harmonic mean square displacement along one direction in S28, averaged over directions and over each element's atoms. What remains at 0 K is zero-point motion.

#### The strongest X-ray line, worked through

For 0 0 1, d = 15.6019 Å, so 2θ = 5.66° and sin θ/λ = 0.0320 per Å. Each element's sum is over its atoms in the calculated cell of 36, and holds their phases and thermal factors.

| Element | f (electrons) | Sum, real part | Imaginary part |
| --- | --- | --- | --- |
| O | 7.92 | 0.194 | −0.462 |
| K | 18.64 | −1.729 | 1.554 |
| Se | 33.69 | 0.000 | −0.151 |
| Ag | 46.64 | 1.927 | −1.906 |

Adding f times each sum gives |F| = 90.6 electrons. The line's strength is |F|² times the number of equivalent reflections, 2, times the Lorentz and polarisation factor (1 + cos²2θ)/(sin²θ·cos θ) = 817.5. Neutrons have the same form without the factor 1 + cos²2θ.

#### Lines

From 2θ = 3.1° to 70°, 299 distinct reflections reach 1% of the strongest for X-rays or for neutrons. These are the 150 strongest. Reflections that overlap are listed apart.

| h k l | d (Å) | 2θ (°) | Equivalents | X-ray F (electrons) | X-ray strength (strongest = 100) | Neutron F (fm) | Neutron strength (strongest = 100) |
| --- | --- | --- | --- | --- | --- | --- | --- |
| 0 0 1 | 15.6019 | 5.66 | 2 | 90.6 | 100.0 | 11.3 | 33.1 |
| 0 0 2 | 7.8009 | 11.33 | 2 | 61.0 | 11.2 | 7.5 | 3.6 |
| 0 1 1 | 6.2682 | 14.12 | 2 | 80.7 | 12.5 | 6.2 | 1.6 |
| 1 0 1 | 5.2733 | 16.80 | 2 | 89.5 | 10.8 | 25.0 | 18.7 |
| 0 0 3 | 5.2006 | 17.04 | 2 | 64.9 | 5.5 | 19.5 | 11.0 |
| 1 0 −2 | 5.1941 | 17.06 | 2 | 75.7 | 7.5 | 20.2 | 11.8 |
| 0 1 2 | 5.1096 | 17.34 | 2 | 104.4 | 13.8 | 14.1 | 5.6 |
| 1 −1 1 | 4.2431 | 20.92 | 2 | 86.7 | 6.5 | 54.8 | 58.5 |
| 0 1 −3 | 4.2178 | 21.05 | 2 | 65.6 | 3.7 | 43.3 | 36.0 |
| 1 1 −2 | 4.1688 | 21.30 | 2 | 106.5 | 9.4 | 51.5 | 49.8 |
| 1 1 1 | 4.1518 | 21.38 | 2 | 98.7 | 8.0 | 47.2 | 41.5 |
| −1 1 2 | 4.1442 | 21.42 | 2 | 96.0 | 7.5 | 53.2 | 52.5 |
| 0 1 3 | 4.1041 | 21.64 | 2 | 89.6 | 6.4 | 54.1 | 53.4 |
| 0 2 0 | 3.4654 | 25.69 | 2 | 69.4 | 2.7 | 87.4 | 100.0 |
| 0 1 −4 | 3.4412 | 25.87 | 2 | 84.1 | 3.9 | 10.3 | 1.4 |
| 0 1 4 | 3.3586 | 26.52 | 2 | 73.4 | 2.8 | 16.3 | 3.3 |
| 0 2 2 | 3.1341 | 28.46 | 2 | 98.0 | 4.3 | 11.2 | 1.3 |
| 0 0 5 | 3.1204 | 28.58 | 2 | 83.6 | 3.1 | 4.9 | 0.3 |
| 1 0 4 | 3.0317 | 29.44 | 2 | 280.4 | 33.0 | 46.0 | 21.3 |
| 2 0 −1 | 3.0278 | 29.48 | 2 | 213.2 | 19.0 | 35.7 | 12.8 |
| 1 0 −5 | 2.9865 | 29.89 | 2 | 290.9 | 34.3 | 54.1 | 28.7 |
| 2 0 0 | 2.9820 | 29.94 | 2 | 126.0 | 6.4 | 24.2 | 5.7 |
| 1 −2 1 | 2.9265 | 30.52 | 2 | 124.7 | 6.0 | 27.6 | 7.2 |
| 0 2 −3 | 2.9224 | 30.57 | 2 | 364.0 | 51.3 | 78.9 | 58.5 |
| 0 1 −5 | 2.8761 | 31.07 | 2 | 120.0 | 5.4 | 14.7 | 2.0 |
| −1 2 2 | 2.8745 | 31.09 | 2 | 318.4 | 37.8 | 81.1 | 59.9 |
| 1 2 1 | 2.8665 | 31.18 | 2 | 312.0 | 36.1 | 85.6 | 66.4 |
| 0 2 3 | 2.8467 | 31.40 | 2 | 158.8 | 9.2 | 21.8 | 4.3 |
| 2 0 1 | 2.8394 | 31.48 | 2 | 123.5 | 5.5 | 29.1 | 7.5 |
| 0 1 5 | 2.8155 | 31.76 | 2 | 75.1 | 2.0 | 24.3 | 5.1 |
| 1 −1 4 | 2.8082 | 31.84 | 2 | 80.7 | 2.3 | 57.3 | 28.6 |
| 2 0 −3 | 2.8062 | 31.86 | 2 | 92.8 | 3.0 | 16.0 | 2.2 |
| −2 1 1 | 2.7841 | 32.12 | 2 | 104.1 | 3.8 | 19.2 | 3.1 |
| 2 1 −1 | 2.7651 | 32.35 | 2 | 165.7 | 9.4 | 75.2 | 47.8 |
| 1 1 −5 | 2.7627 | 32.38 | 2 | 36.0 | 0.4 | 36.8 | 11.4 |
| 2 −1 0 | 2.7540 | 32.49 | 2 | 122.5 | 5.1 | 27.9 | 6.5 |
| 2 1 0 | 2.7248 | 32.84 | 2 | 78.4 | 2.0 | 28.9 | 6.9 |
| −1 1 5 | 2.7231 | 32.86 | 2 | 102.7 | 3.5 | 62.0 | 31.5 |
| 2 1 −2 | 2.7205 | 32.90 | 2 | 109.2 | 3.9 | 16.5 | 2.2 |
| 2 −1 1 | 2.6452 | 33.86 | 2 | 119.6 | 4.4 | 17.0 | 2.3 |
| 2 0 2 | 2.6367 | 33.97 | 2 | 133.6 | 5.5 | 35.7 | 9.8 |
| 2 1 1 | 2.6100 | 34.33 | 2 | 88.5 | 2.4 | 34.3 | 8.9 |
| 2 1 −3 | 2.6025 | 34.43 | 2 | 108.1 | 3.5 | 19.5 | 2.9 |
| 0 0 6 | 2.6003 | 34.46 | 2 | 153.5 | 7.0 | 46.4 | 16.2 |
| 2 0 −4 | 2.5970 | 34.51 | 2 | 118.6 | 4.2 | 29.9 | 6.7 |
| 0 2 4 | 2.5548 | 35.10 | 2 | 87.2 | 2.2 | 20.8 | 3.1 |
| 2 −1 2 | 2.4831 | 36.15 | 2 | 86.6 | 2.0 | 25.6 | 4.5 |
| 0 1 −6 | 2.4577 | 36.53 | 2 | 67.5 | 1.2 | 42.3 | 12.1 |
| 2 1 2 | 2.4461 | 36.71 | 2 | 96.6 | 2.4 | 28.3 | 5.4 |
| 2 1 −4 | 2.4369 | 36.86 | 2 | 109.5 | 3.1 | 23.7 | 3.7 |
| −2 1 4 | 2.4270 | 37.01 | 2 | 81.7 | 1.7 | 34.0 | 7.6 |
| 0 1 6 | 2.4121 | 37.25 | 2 | 43.6 | 0.5 | 32.2 | 6.8 |
| 1 1 −6 | 2.4116 | 37.25 | 2 | 47.6 | 0.6 | 23.1 | 3.5 |
| −1 1 6 | 2.3780 | 37.80 | 2 | 37.2 | 0.3 | 22.6 | 3.2 |
| 1 −2 4 | 2.3159 | 38.85 | 2 | 5.6 | 0.0 | 25.8 | 4.0 |
| −2 2 1 | 2.2907 | 39.30 | 2 | 88.8 | 1.8 | 31.2 | 5.8 |
| 0 2 5 | 2.2867 | 39.37 | 2 | 104.1 | 2.4 | 43.3 | 11.1 |
| 1 2 −5 | 2.2849 | 39.40 | 2 | 53.4 | 0.6 | 30.6 | 5.5 |
| 2 −2 0 | 2.2769 | 39.55 | 2 | 106.0 | 2.5 | 28.2 | 4.7 |
| 2 2 −1 | 2.2696 | 39.68 | 2 | 70.0 | 1.1 | 24.7 | 3.5 |
| 1 2 4 | 2.2490 | 40.06 | 2 | 46.9 | 0.5 | 27.8 | 4.4 |
| 2 2 −3 | 2.1825 | 41.34 | 2 | 125.8 | 3.2 | 32.0 | 5.5 |
| 2 0 −6 | 2.1543 | 41.90 | 2 | 83.5 | 1.4 | 25.6 | 3.5 |
| 0 1 −7 | 2.1396 | 42.20 | 2 | 80.6 | 1.2 | 27.7 | 4.0 |
| 1 −3 1 | 2.1339 | 42.32 | 2 | 93.1 | 1.6 | 45.6 | 10.8 |
| 2 −2 2 | 2.1216 | 42.58 | 2 | 235.5 | 10.4 | 100.1 | 51.4 |
| −1 3 2 | 2.1061 | 42.91 | 2 | 50.2 | 0.5 | 24.6 | 3.1 |
| 0 3 3 | 2.0894 | 43.27 | 2 | 123.2 | 2.7 | 54.7 | 14.9 |
| 2 2 −4 | 2.0844 | 43.38 | 2 | 227.6 | 9.3 | 82.6 | 33.9 |
| 2 2 2 | 2.0759 | 43.56 | 2 | 84.8 | 1.3 | 26.3 | 3.4 |
| 0 2 6 | 2.0521 | 44.10 | 2 | 214.6 | 8.0 | 81.5 | 32.1 |
| 1 3 −3 | 2.0471 | 44.21 | 2 | 66.7 | 0.8 | 31.4 | 4.7 |
| 2 −2 3 | 2.0034 | 45.22 | 2 | 90.9 | 1.4 | 26.0 | 3.1 |
| 2 0 5 | 1.9899 | 45.55 | 2 | 54.8 | 0.5 | 59.2 | 16.0 |
| 3 0 0 | 1.9880 | 45.59 | 2 | 70.7 | 0.8 | 30.7 | 4.3 |
| 3 0 −3 | 1.9751 | 45.91 | 2 | 43.0 | 0.3 | 57.1 | 14.7 |
| 2 2 −5 | 1.9664 | 46.12 | 2 | 71.5 | 0.8 | 36.4 | 5.9 |
| 1 0 −8 | 1.9570 | 46.36 | 2 | 48.9 | 0.4 | 53.2 | 12.5 |
| 1 3 −4 | 1.9534 | 46.45 | 2 | 76.5 | 0.9 | 32.8 | 4.7 |
| 2 −1 5 | 1.9269 | 47.13 | 2 | 108.2 | 1.7 | 34.2 | 5.0 |
| 3 1 −3 | 1.8976 | 47.90 | 2 | 61.2 | 0.5 | 28.0 | 3.3 |
| 1 1 −8 | 1.8951 | 47.97 | 2 | 96.4 | 1.3 | 35.0 | 5.1 |
| 0 1 −8 | 1.8914 | 48.07 | 2 | 70.9 | 0.7 | 31.5 | 4.1 |
| −1 1 8 | 1.8717 | 48.60 | 2 | 60.1 | 0.5 | 36.3 | 5.4 |
| 1 −3 4 | 1.8643 | 48.81 | 2 | 76.5 | 0.8 | 63.7 | 16.5 |
| 0 1 8 | 1.8636 | 48.83 | 2 | 120.6 | 2.0 | 36.2 | 5.3 |
| 2 2 −6 | 1.8403 | 49.49 | 2 | 78.6 | 0.8 | 37.6 | 5.6 |
| 0 3 5 | 1.8320 | 49.73 | 2 | 97.9 | 1.3 | 31.1 | 3.8 |
| 2 3 −1 | 1.8284 | 49.83 | 2 | 113.6 | 1.7 | 66.5 | 17.3 |
| −1 3 5 | 1.8100 | 50.37 | 2 | 93.6 | 1.1 | 52.8 | 10.7 |
| 3 0 3 | 1.7578 | 51.98 | 2 | 231.1 | 6.4 | 79.1 | 22.9 |
| 2 −3 2 | 1.7574 | 51.99 | 2 | 117.5 | 1.6 | 70.9 | 18.3 |
| 2 −2 5 | 1.7468 | 52.33 | 2 | 136.7 | 2.2 | 79.4 | 22.8 |
| 1 −2 7 | 1.7406 | 52.53 | 2 | 240.3 | 6.7 | 80.2 | 23.1 |
| 0 0 9 | 1.7335 | 52.76 | 2 | 198.0 | 4.5 | 66.1 | 15.6 |
| 2 3 −4 | 1.7314 | 52.83 | 2 | 102.9 | 1.2 | 53.1 | 10.0 |
| 3 0 −6 | 1.7314 | 52.84 | 2 | 221.8 | 5.6 | 75.9 | 20.5 |
| 0 4 −1 | 1.7275 | 52.96 | 2 | 80.7 | 0.7 | 35.5 | 4.5 |
| 1 2 −8 | 1.7216 | 53.16 | 2 | 164.3 | 3.1 | 14.5 | 0.7 |
| −2 3 4 | 1.7209 | 53.18 | 2 | 53.2 | 0.3 | 48.0 | 8.1 |
| 2 3 2 | 1.7185 | 53.26 | 2 | 33.9 | 0.1 | 32.8 | 3.8 |
| 3 2 0 | 1.7136 | 53.43 | 2 | 222.2 | 5.5 | 84.1 | 24.7 |
| 3 2 −3 | 1.7132 | 53.44 | 2 | 139.9 | 2.2 | 81.5 | 23.2 |
| 3 −1 3 | 1.7131 | 53.44 | 2 | 64.6 | 0.5 | 41.5 | 6.0 |
| 2 2 5 | 1.7052 | 53.71 | 2 | 215.4 | 5.1 | 24.7 | 2.1 |
| 0 3 6 | 1.7032 | 53.78 | 2 | 108.0 | 1.3 | 57.0 | 11.2 |
| −2 2 7 | 1.6922 | 54.15 | 2 | 250.9 | 6.8 | 86.2 | 25.4 |
| −1 2 8 | 1.6870 | 54.34 | 2 | 137.9 | 2.0 | 85.3 | 24.7 |
| 3 1 −6 | 1.6822 | 54.51 | 2 | 45.4 | 0.2 | 38.5 | 5.0 |
| 0 1 9 | 1.6706 | 54.92 | 2 | 114.0 | 1.4 | 50.0 | 8.4 |
| 0 4 −3 | 1.6581 | 55.37 | 2 | 77.0 | 0.6 | 35.2 | 4.1 |
| 1 −4 1 | 1.6572 | 55.40 | 2 | 201.3 | 4.2 | 66.1 | 14.4 |
| 2 0 7 | 1.6527 | 55.56 | 2 | 71.2 | 0.5 | 33.0 | 3.6 |
| 1 4 −2 | 1.6467 | 55.78 | 2 | 202.7 | 4.2 | 51.8 | 8.7 |
| 0 4 3 | 1.6300 | 56.40 | 2 | 138.5 | 1.9 | 35.2 | 4.0 |
| 2 −3 4 | 1.6119 | 57.10 | 2 | 93.4 | 0.8 | 33.2 | 3.5 |
| −2 2 8 | 1.5725 | 58.66 | 2 | 100.7 | 0.9 | 33.9 | 3.5 |
| 2 −3 5 | 1.5290 | 60.50 | 2 | 101.1 | 0.9 | 39.9 | 4.6 |
| 1 −4 4 | 1.5239 | 60.73 | 2 | 136.6 | 1.6 | 53.2 | 8.1 |
| 2 0 8 | 1.5158 | 61.08 | 2 | 227.2 | 4.3 | 79.6 | 17.9 |
| 4 0 −2 | 1.5139 | 61.17 | 2 | 250.8 | 5.2 | 88.0 | 21.9 |
| 1 4 −5 | 1.5118 | 61.26 | 2 | 88.9 | 0.6 | 54.8 | 8.5 |
| −2 4 1 | 1.5100 | 61.35 | 2 | 99.4 | 0.8 | 56.5 | 9.0 |
| −3 3 3 | 1.5041 | 61.61 | 2 | 79.1 | 0.5 | 36.8 | 3.8 |
| 3 3 −3 | 1.4985 | 61.87 | 2 | 79.9 | 0.5 | 37.8 | 4.0 |
| 2 4 −1 | 1.4978 | 61.90 | 2 | 120.2 | 1.2 | 56.4 | 8.8 |
| 3 3 0 | 1.4961 | 61.98 | 2 | 54.8 | 0.2 | 39.8 | 4.4 |
| 2 0 −10 | 1.4932 | 62.11 | 2 | 208.9 | 3.5 | 81.4 | 18.3 |
| −1 4 5 | 1.4860 | 62.45 | 2 | 105.6 | 0.9 | 36.9 | 3.7 |
| 1 4 4 | 1.4855 | 62.47 | 2 | 136.6 | 1.5 | 55.0 | 8.3 |
| −2 3 7 | 1.4816 | 62.65 | 2 | 53.6 | 0.2 | 36.2 | 3.6 |
| 2 −4 2 | 1.4633 | 63.53 | 2 | 55.0 | 0.2 | 37.4 | 3.7 |
| 0 4 −6 | 1.4612 | 63.63 | 2 | 196.9 | 2.9 | 59.4 | 9.4 |
| −2 1 10 | 1.4538 | 63.99 | 2 | 83.1 | 0.5 | 35.5 | 3.3 |
| 1 0 10 | 1.4489 | 64.23 | 2 | 66.3 | 0.3 | 36.7 | 3.5 |
| −2 4 4 | 1.4373 | 64.82 | 2 | 196.4 | 2.8 | 58.3 | 8.8 |
| 3 0 −9 | 1.4362 | 64.87 | 2 | 71.0 | 0.4 | 41.5 | 4.5 |
| 4 −1 1 | 1.4339 | 64.98 | 2 | 32.8 | 0.1 | 60.2 | 9.4 |
| 2 4 2 | 1.4332 | 65.02 | 2 | 207.9 | 3.1 | 78.9 | 16.1 |
| 1 −1 10 | 1.4269 | 65.35 | 2 | 75.0 | 0.4 | 64.6 | 10.7 |
| 4 1 1 | 1.4241 | 65.49 | 2 | 90.4 | 0.6 | 62.9 | 10.1 |
| 3 −3 3 | 1.4144 | 66.00 | 2 | 101.7 | 0.7 | 57.7 | 8.4 |
| 3 1 −9 | 1.4100 | 66.23 | 2 | 90.5 | 0.6 | 61.5 | 9.5 |
| 1 1 10 | 1.4098 | 66.24 | 2 | 34.3 | 0.1 | 39.8 | 4.0 |
| −3 1 9 | 1.4027 | 66.62 | 2 | 72.6 | 0.4 | 60.5 | 9.1 |
| 3 3 −6 | 1.3896 | 67.33 | 2 | 73.3 | 0.4 | 49.7 | 6.1 |
| 0 3 9 | 1.3680 | 68.54 | 2 | 91.3 | 0.5 | 44.8 | 4.8 |
| 3 −2 6 | 1.3597 | 69.02 | 2 | 153.5 | 1.5 | 42.6 | 4.3 |
| 4 −2 1 | 1.3540 | 69.35 | 2 | 225.7 | 3.2 | 90.3 | 19.3 |
| −1 4 7 | 1.3506 | 69.55 | 2 | 88.1 | 0.5 | 49.7 | 5.8 |

### Limits

As a test, six supercells were drawn from the harmonic phonons' own distribution of displacements, with zero-point motion. This is the rms force that the harmonic constants miss in them, as a share of the whole, at the first of 100, 300 and 600 K where it passes 40%. A large share need not shift an element's mean frequency much.

| T (K) | All atoms of S28 | O | K | Se | Ag |
| --- | --- | --- | --- | --- | --- |
| 300 | 43% | 46% | 40% | 39% | 45% |

Texture, absorption, anomalous scattering and diffuse scattering are left out. With the force constants interpolated between the supercell's own wave vectors, S28 has imaginary modes down to 0.49i THz, which are left out of any sum that meets them. At q = (1/2, 0, 1/2) in the conventional cell's reciprocal axes, interpolation gives 0.49i THz, and a supercell that holds that wave vector gives 0.25i THz. So the potential has a weak instability there, and values that hang on the lowest modes are unsure. In S28 43% of the rms force at 300 K isn't harmonic, so its values at that temperature and above are rough. No separate long-range electric term is added to the phonons, so the splitting of longitudinal from transverse optical modes is missing at Γ and rough near it.

## Local structure and the atoms' vibrations of polymorph S28

The phonons here are calculated in the learned interatomic potential that was used for the structure search.

Total scattering and X-ray absorption fine structure see distances between atoms, blurred by vibration. Neighbours tend to move together, so the blur is less than their separate motions would give. For two atoms joined by the unit vector d, the mean square relative displacement is σ² = d·U₁·d + d·U₂·d − 2⟨(d·u₁)(d·u₂)⟩, where U is an atom's own mean square displacement and the last term is summed over all the phonons with their phases.

### Polymorph S28

The phonons are the learned potential's, from a supercell of 288 atoms and a mesh of 12×10×4 wave vectors. Distances are those of its static structure, with no thermal expansion.

#### Near contacts

Each row is a set of contacts that symmetry makes equal, in the first shell of its two elements. Two elements are listed if their shortest distance is within 1.25 times the larger of their nearest-neighbour distances. A shell ends at the widest gap in their distances that begins within 1.35 times the shortest. σ² is in Å². The last column is the share of the two atoms' separate motion at 300 K that their moving together removes.

| Pair | Length (Å) | In the primitive cell | σ² at 20 K | σ² at 100 K | σ² at 200 K | σ² at 300 K | σ² at 450 K | σ² at 600 K | Correlation |
| --- | --- | --- | --- | --- | --- | --- | --- | --- | --- |
| K–O | 2.588 | 1 | 0.0048 | 0.0057 | 0.0079 | 0.0107 | 0.0151 | 0.0198 | 72% |
| K–O | 2.598 | 1 | 0.0051 | 0.0065 | 0.0099 | 0.0137 | 0.0198 | 0.0259 | 72% |
| K–O | 2.609 | 1 | 0.0052 | 0.0066 | 0.0100 | 0.0139 | 0.0201 | 0.0263 | 64% |
| K–O | 2.616 | 1 | 0.0054 | 0.0068 | 0.0104 | 0.0144 | 0.0208 | 0.0273 | 71% |
| K–O | 2.619 | 1 | 0.0053 | 0.0070 | 0.0107 | 0.0150 | 0.0216 | 0.0284 | 60% |
| K–O | 2.619 | 1 | 0.0057 | 0.0066 | 0.0093 | 0.0127 | 0.0181 | 0.0237 | 72% |
| K–O | 2.629 | 1 | 0.0054 | 0.0070 | 0.0109 | 0.0152 | 0.0219 | 0.0288 | 65% |
| K–O | 2.643 | 1 | 0.0062 | 0.0072 | 0.0106 | 0.0146 | 0.0210 | 0.0275 | 74% |
| K–O | 2.652 | 1 | 0.0063 | 0.0076 | 0.0114 | 0.0158 | 0.0227 | 0.0299 | 75% |
| K–O | 2.653 | 1 | 0.0054 | 0.0072 | 0.0112 | 0.0156 | 0.0225 | 0.0296 | 60% |
| K–O | 2.657 | 1 | 0.0059 | 0.0070 | 0.0101 | 0.0139 | 0.0199 | 0.0260 | 69% |
| K–O | 2.657 | 1 | 0.0055 | 0.0071 | 0.0110 | 0.0153 | 0.0222 | 0.0291 | 59% |
| K–O | 2.670 | 1 | 0.0059 | 0.0074 | 0.0112 | 0.0156 | 0.0225 | 0.0295 | 66% |
| K–O | 2.680 | 1 | 0.0064 | 0.0083 | 0.0129 | 0.0181 | 0.0263 | 0.0347 | 65% |
| K–O | 2.692 | 1 | 0.0061 | 0.0082 | 0.0129 | 0.0182 | 0.0265 | 0.0349 | 61% |
| K–O | 2.694 | 1 | 0.0063 | 0.0089 | 0.0144 | 0.0205 | 0.0299 | 0.0394 | 65% |
| K–O | 2.696 | 1 | 0.0069 | 0.0088 | 0.0135 | 0.0189 | 0.0274 | 0.0361 | 66% |
| K–O | 2.701 | 1 | 0.0069 | 0.0084 | 0.0128 | 0.0178 | 0.0258 | 0.0340 | 62% |
| K–O | 2.706 | 1 | 0.0070 | 0.0085 | 0.0128 | 0.0178 | 0.0258 | 0.0340 | 61% |
| K–O | 2.708 | 1 | 0.0068 | 0.0085 | 0.0129 | 0.0180 | 0.0260 | 0.0343 | 68% |
| K–O | 2.720 | 1 | 0.0070 | 0.0090 | 0.0139 | 0.0196 | 0.0285 | 0.0376 | 62% |
| K–O | 2.720 | 1 | 0.0066 | 0.0093 | 0.0152 | 0.0216 | 0.0316 | 0.0417 | 54% |
| K–O | 2.724 | 1 | 0.0073 | 0.0095 | 0.0149 | 0.0210 | 0.0306 | 0.0404 | 64% |
| K–O | 2.727 | 1 | 0.0067 | 0.0082 | 0.0124 | 0.0172 | 0.0249 | 0.0328 | 63% |
| K–O | 2.728 | 1 | 0.0072 | 0.0095 | 0.0149 | 0.0211 | 0.0307 | 0.0405 | 70% |
| K–O | 2.731 | 1 | 0.0085 | 0.0136 | 0.0230 | 0.0331 | 0.0488 | 0.0646 | 84% |
| K–O | 2.732 | 1 | 0.0074 | 0.0096 | 0.0150 | 0.0212 | 0.0309 | 0.0408 | 60% |
| K–O | 2.736 | 1 | 0.0076 | 0.0101 | 0.0162 | 0.0229 | 0.0334 | 0.0441 | 75% |
| K–O | 2.737 | 1 | 0.0073 | 0.0092 | 0.0144 | 0.0202 | 0.0294 | 0.0388 | 61% |
| K–O | 2.748 | 1 | 0.0072 | 0.0091 | 0.0141 | 0.0198 | 0.0287 | 0.0379 | 55% |
| K–O | 2.750 | 1 | 0.0081 | 0.0113 | 0.0184 | 0.0262 | 0.0384 | 0.0507 | 58% |
| K–O | 2.751 | 1 | 0.0084 | 0.0134 | 0.0225 | 0.0325 | 0.0478 | 0.0632 | 74% |
| K–O | 2.758 | 1 | 0.0077 | 0.0103 | 0.0165 | 0.0234 | 0.0341 | 0.0451 | 61% |
| K–O | 2.768 | 1 | 0.0075 | 0.0099 | 0.0157 | 0.0223 | 0.0325 | 0.0429 | 50% |
| K–O | 2.787 | 1 | 0.0086 | 0.0130 | 0.0218 | 0.0314 | 0.0461 | 0.0610 | 76% |
| K–O | 2.807 | 1 | 0.0079 | 0.0105 | 0.0168 | 0.0239 | 0.0349 | 0.0461 | 50% |
| K–O | 2.809 | 1 | 0.0084 | 0.0114 | 0.0185 | 0.0264 | 0.0386 | 0.0510 | 62% |
| K–O | 2.828 | 1 | 0.0086 | 0.0119 | 0.0194 | 0.0278 | 0.0407 | 0.0539 | 48% |
| K–O | 2.859 | 1 | 0.0085 | 0.0115 | 0.0185 | 0.0263 | 0.0385 | 0.0509 | 47% |
| K–O | 2.869 | 1 | 0.0100 | 0.0152 | 0.0260 | 0.0376 | 0.0554 | 0.0734 | 43% |
| K–O | 2.877 | 1 | 0.0098 | 0.0150 | 0.0256 | 0.0369 | 0.0545 | 0.0722 | 39% |
| K–O | 2.897 | 1 | 0.0092 | 0.0131 | 0.0217 | 0.0312 | 0.0458 | 0.0606 | 40% |
| K–O | 2.899 | 1 | 0.0091 | 0.0128 | 0.0210 | 0.0302 | 0.0443 | 0.0586 | 42% |
| K–O | 2.904 | 1 | 0.0105 | 0.0170 | 0.0294 | 0.0427 | 0.0630 | 0.0836 | 43% |
| K–O | 2.916 | 1 | 0.0094 | 0.0135 | 0.0224 | 0.0322 | 0.0474 | 0.0627 | 36% |
| K–O | 2.920 | 1 | 0.0101 | 0.0163 | 0.0283 | 0.0411 | 0.0606 | 0.0804 | 36% |
| K–O | 2.961 | 1 | 0.0110 | 0.0184 | 0.0322 | 0.0469 | 0.0694 | 0.0921 | 35% |
| K–O | 2.982 | 1 | 0.0103 | 0.0166 | 0.0287 | 0.0416 | 0.0615 | 0.0816 | 27% |
| K–O | 3.016 | 1 | 0.0144 | 0.0333 | 0.0623 | 0.0921 | 0.1373 | 0.1826 | 12% |
| K–O | 3.029 | 1 | 0.0110 | 0.0186 | 0.0326 | 0.0475 | 0.0703 | 0.0933 | 17% |
| K–O | 3.032 | 1 | 0.0108 | 0.0185 | 0.0325 | 0.0473 | 0.0700 | 0.0929 | 18% |
| K–O | 3.060 | 1 | 0.0126 | 0.0242 | 0.0438 | 0.0644 | 0.0956 | 0.1270 | 17% |
| K–O | 3.072 | 1 | 0.0113 | 0.0203 | 0.0360 | 0.0526 | 0.0779 | 0.1035 | 15% |
| K–O | 3.121 | 1 | 0.0147 | 0.0332 | 0.0618 | 0.0912 | 0.1359 | 0.1808 | −1% |
| K–O | 3.174 | 1 | 0.0113 | 0.0196 | 0.0348 | 0.0508 | 0.0752 | 0.0998 | 24% |
| K–O | 3.197 | 1 | 0.0209 | 0.0657 | 0.1269 | 0.1890 | 0.2825 | 0.3763 | −44% |
| K–O | 3.258 | 1 | 0.0213 | 0.0655 | 0.1266 | 0.1885 | 0.2818 | 0.3753 | −41% |
| K–O | 3.343 | 1 | 0.0136 | 0.0276 | 0.0506 | 0.0745 | 0.1107 | 0.1472 | −11% |
| Se–O | 1.673 | 1 | 0.0016 | 0.0016 | 0.0016 | 0.0017 | 0.0019 | 0.0021 | 95% |
| Se–O | 1.679 | 1 | 0.0016 | 0.0016 | 0.0016 | 0.0017 | 0.0019 | 0.0022 | 97% |
| Se–O | 1.680 | 1 | 0.0016 | 0.0016 | 0.0016 | 0.0017 | 0.0019 | 0.0022 | 96% |
| Se–O | 1.681 | 1 | 0.0016 | 0.0016 | 0.0016 | 0.0017 | 0.0019 | 0.0022 | 95% |
| Se–O | 1.683 | 1 | 0.0016 | 0.0016 | 0.0016 | 0.0017 | 0.0019 | 0.0022 | 94% |
| Se–O | 1.683 | 1 | 0.0016 | 0.0016 | 0.0016 | 0.0017 | 0.0019 | 0.0022 | 95% |
| Se–O | 1.684 | 1 | 0.0016 | 0.0016 | 0.0016 | 0.0017 | 0.0019 | 0.0022 | 95% |
| Se–O | 1.685 | 1 | 0.0016 | 0.0016 | 0.0017 | 0.0018 | 0.0020 | 0.0023 | 96% |
| Se–O | 1.685 | 1 | 0.0016 | 0.0016 | 0.0016 | 0.0017 | 0.0020 | 0.0023 | 95% |
| Se–O | 1.685 | 1 | 0.0016 | 0.0016 | 0.0016 | 0.0017 | 0.0019 | 0.0022 | 95% |
| Se–O | 1.687 | 1 | 0.0016 | 0.0016 | 0.0016 | 0.0017 | 0.0019 | 0.0022 | 95% |
| Se–O | 1.688 | 1 | 0.0016 | 0.0016 | 0.0016 | 0.0017 | 0.0019 | 0.0022 | 95% |
| Se–O | 1.692 | 1 | 0.0016 | 0.0016 | 0.0016 | 0.0017 | 0.0020 | 0.0023 | 96% |
| Se–O | 1.694 | 1 | 0.0016 | 0.0017 | 0.0017 | 0.0018 | 0.0020 | 0.0024 | 95% |
| Se–O | 1.701 | 1 | 0.0017 | 0.0017 | 0.0017 | 0.0018 | 0.0021 | 0.0024 | 95% |
| Se–O | 1.701 | 1 | 0.0017 | 0.0017 | 0.0017 | 0.0018 | 0.0021 | 0.0024 | 96% |
| Se–O | 1.702 | 1 | 0.0017 | 0.0017 | 0.0017 | 0.0018 | 0.0021 | 0.0024 | 95% |
| Se–O | 1.703 | 1 | 0.0017 | 0.0017 | 0.0018 | 0.0019 | 0.0021 | 0.0025 | 95% |
| Ag–O | 2.120 | 1 | 0.0029 | 0.0031 | 0.0038 | 0.0047 | 0.0064 | 0.0082 | 89% |
| Ag–O | 2.138 | 1 | 0.0031 | 0.0033 | 0.0040 | 0.0050 | 0.0068 | 0.0087 | 89% |
| Ag–O | 2.231 | 1 | 0.0035 | 0.0040 | 0.0054 | 0.0071 | 0.0100 | 0.0130 | 86% |
| Ag–O | 2.324 | 1 | 0.0050 | 0.0063 | 0.0095 | 0.0132 | 0.0191 | 0.0251 | 82% |
| Ag–O | 2.377 | 1 | 0.0048 | 0.0063 | 0.0097 | 0.0136 | 0.0197 | 0.0259 | 70% |
| Ag–O | 2.381 | 1 | 0.0046 | 0.0065 | 0.0102 | 0.0143 | 0.0208 | 0.0274 | 72% |
| Ag–O | 2.418 | 1 | 0.0066 | 0.0105 | 0.0177 | 0.0255 | 0.0374 | 0.0496 | 66% |
| Ag–O | 2.427 | 1 | 0.0056 | 0.0077 | 0.0122 | 0.0172 | 0.0251 | 0.0331 | 67% |
| Ag–O | 2.470 | 1 | 0.0074 | 0.0107 | 0.0179 | 0.0257 | 0.0378 | 0.0500 | 68% |
| Ag–O | 2.535 | 1 | 0.0064 | 0.0104 | 0.0179 | 0.0258 | 0.0380 | 0.0503 | 50% |
| Ag–O | 2.715 | 1 | 0.0100 | 0.0183 | 0.0328 | 0.0480 | 0.0713 | 0.0947 | 34% |
| K–Se | 3.225 | 1 | 0.0041 | 0.0054 | 0.0088 | 0.0127 | 0.0186 | 0.0246 | 61% |
| K–Se | 3.287 | 1 | 0.0044 | 0.0063 | 0.0106 | 0.0153 | 0.0225 | 0.0298 | 53% |
| K–Se | 3.295 | 1 | 0.0045 | 0.0067 | 0.0114 | 0.0164 | 0.0242 | 0.0321 | 56% |
| K–Se | 3.313 | 1 | 0.0045 | 0.0067 | 0.0113 | 0.0164 | 0.0242 | 0.0320 | 60% |
| K–Se | 3.513 | 1 | 0.0053 | 0.0089 | 0.0157 | 0.0229 | 0.0339 | 0.0450 | 43% |
| K–Se | 3.526 | 1 | 0.0058 | 0.0102 | 0.0182 | 0.0268 | 0.0397 | 0.0528 | 47% |
| K–Se | 3.547 | 1 | 0.0049 | 0.0082 | 0.0144 | 0.0210 | 0.0310 | 0.0412 | 41% |
| K–Se | 3.561 | 1 | 0.0050 | 0.0082 | 0.0144 | 0.0210 | 0.0311 | 0.0413 | 38% |
| K–Se | 3.570 | 1 | 0.0053 | 0.0091 | 0.0161 | 0.0236 | 0.0349 | 0.0464 | 26% |
| K–Se | 3.580 | 1 | 0.0050 | 0.0086 | 0.0152 | 0.0222 | 0.0329 | 0.0436 | 39% |
| K–Se | 3.580 | 1 | 0.0054 | 0.0097 | 0.0174 | 0.0254 | 0.0377 | 0.0501 | 31% |
| K–Se | 3.591 | 1 | 0.0058 | 0.0114 | 0.0207 | 0.0305 | 0.0453 | 0.0602 | 24% |
| K–Se | 3.593 | 1 | 0.0052 | 0.0082 | 0.0143 | 0.0209 | 0.0309 | 0.0410 | 51% |
| K–Se | 3.600 | 1 | 0.0044 | 0.0068 | 0.0117 | 0.0169 | 0.0250 | 0.0331 | 59% |
| K–Se | 3.604 | 1 | 0.0046 | 0.0075 | 0.0129 | 0.0188 | 0.0277 | 0.0368 | 53% |
| K–Se | 3.609 | 1 | 0.0051 | 0.0098 | 0.0176 | 0.0257 | 0.0382 | 0.0507 | 39% |
| K–Se | 3.615 | 1 | 0.0069 | 0.0171 | 0.0322 | 0.0476 | 0.0710 | 0.0945 | 38% |
| K–Se | 3.623 | 1 | 0.0049 | 0.0083 | 0.0146 | 0.0213 | 0.0316 | 0.0419 | 51% |
| K–Se | 3.627 | 1 | 0.0057 | 0.0097 | 0.0174 | 0.0255 | 0.0378 | 0.0502 | 45% |
| K–Se | 3.638 | 1 | 0.0053 | 0.0094 | 0.0167 | 0.0244 | 0.0362 | 0.0481 | 25% |
| K–Se | 3.654 | 1 | 0.0065 | 0.0145 | 0.0269 | 0.0398 | 0.0592 | 0.0788 | 38% |
| K–Se | 3.656 | 1 | 0.0051 | 0.0086 | 0.0151 | 0.0221 | 0.0327 | 0.0434 | 46% |
| K–Se | 3.670 | 1 | 0.0051 | 0.0090 | 0.0159 | 0.0232 | 0.0344 | 0.0457 | 45% |
| K–Se | 3.671 | 1 | 0.0059 | 0.0105 | 0.0190 | 0.0278 | 0.0413 | 0.0549 | 36% |
| K–Se | 3.675 | 1 | 0.0055 | 0.0098 | 0.0176 | 0.0258 | 0.0383 | 0.0509 | 45% |
| K–Se | 3.695 | 1 | 0.0054 | 0.0101 | 0.0181 | 0.0266 | 0.0395 | 0.0524 | 36% |
| K–Se | 3.699 | 1 | 0.0051 | 0.0089 | 0.0158 | 0.0230 | 0.0341 | 0.0453 | 39% |
| K–Se | 3.703 | 1 | 0.0049 | 0.0081 | 0.0141 | 0.0206 | 0.0304 | 0.0404 | 50% |
| K–Se | 3.737 | 1 | 0.0064 | 0.0141 | 0.0261 | 0.0385 | 0.0574 | 0.0763 | 29% |
| K–Se | 3.750 | 1 | 0.0060 | 0.0135 | 0.0250 | 0.0369 | 0.0549 | 0.0730 | 24% |
| K–Se | 3.754 | 1 | 0.0053 | 0.0089 | 0.0157 | 0.0229 | 0.0339 | 0.0450 | 47% |
| K–Se | 3.770 | 1 | 0.0059 | 0.0120 | 0.0219 | 0.0322 | 0.0480 | 0.0637 | 28% |
| K–Se | 3.774 | 1 | 0.0101 | 0.0324 | 0.0628 | 0.0935 | 0.1399 | 0.1863 | 3% |
| K–Se | 3.802 | 1 | 0.0054 | 0.0095 | 0.0169 | 0.0248 | 0.0368 | 0.0489 | 47% |
| K–Se | 3.805 | 1 | 0.0050 | 0.0096 | 0.0171 | 0.0251 | 0.0372 | 0.0494 | 44% |
| K–Se | 3.829 | 1 | 0.0042 | 0.0065 | 0.0110 | 0.0159 | 0.0234 | 0.0310 | 57% |
| K–Se | 3.872 | 1 | 0.0054 | 0.0098 | 0.0176 | 0.0257 | 0.0382 | 0.0507 | 39% |
| K–Se | 3.961 | 1 | 0.0047 | 0.0075 | 0.0129 | 0.0188 | 0.0277 | 0.0368 | 50% |
| K–Se | 4.073 | 1 | 0.0048 | 0.0082 | 0.0143 | 0.0209 | 0.0309 | 0.0410 | 46% |
| K–Se | 4.104 | 1 | 0.0082 | 0.0197 | 0.0373 | 0.0554 | 0.0826 | 0.1100 | 6% |
| K–Se | 4.169 | 1 | 0.0042 | 0.0068 | 0.0116 | 0.0168 | 0.0247 | 0.0328 | 55% |
| K–Se | 4.210 | 1 | 0.0042 | 0.0065 | 0.0111 | 0.0160 | 0.0236 | 0.0313 | 50% |
| K–Se | 4.226 | 1 | 0.0040 | 0.0058 | 0.0097 | 0.0139 | 0.0205 | 0.0271 | 64% |
| K–Se | 4.227 | 1 | 0.0041 | 0.0066 | 0.0113 | 0.0163 | 0.0241 | 0.0319 | 49% |
| K–Se | 4.232 | 1 | 0.0044 | 0.0068 | 0.0117 | 0.0169 | 0.0249 | 0.0330 | 54% |
| K–Se | 4.237 | 1 | 0.0044 | 0.0067 | 0.0115 | 0.0166 | 0.0245 | 0.0325 | 57% |
| K–Se | 4.239 | 1 | 0.0049 | 0.0079 | 0.0138 | 0.0201 | 0.0298 | 0.0395 | 46% |
| K–Se | 4.255 | 1 | 0.0044 | 0.0068 | 0.0116 | 0.0169 | 0.0249 | 0.0330 | 53% |
| K–Se | 4.261 | 1 | 0.0042 | 0.0061 | 0.0102 | 0.0147 | 0.0217 | 0.0287 | 61% |
| K–Se | 4.299 | 1 | 0.0049 | 0.0080 | 0.0139 | 0.0202 | 0.0299 | 0.0397 | 59% |

Where a shell is narrow, a measurement sees its thermal σ² and the static variance of its lengths added together. By kind, and split at any gap of over 0.2 Å, these are:

| Pair | Contacts in the primitive cell | Mean length (Å) | Static variance (Å²) | Thermal σ² at 20 K (Å²) | At 300 K | Range of lengths (Å) | Range of σ² at 300 K |
| --- | --- | --- | --- | --- | --- | --- | --- |
| K–O | 58 | 2.811 | 0.0316 | 0.0086 | 0.0347 | 2.588 to 3.343 | 0.0107 to 0.1890 |
| Se–O | 18 | 1.688 | 0.0001 | 0.0016 | 0.0017 | 1.673 to 1.703 | 0.0017 to 0.0019 |
| Ag–O | 11 | 2.376 | 0.0272 | 0.0055 | 0.0182 | 2.120 to 2.715 | 0.0047 to 0.0480 |
| K–Se | 50 | 3.770 | 0.0806 | 0.0052 | 0.0249 | 3.225 to 4.299 | 0.0127 to 0.0935 |

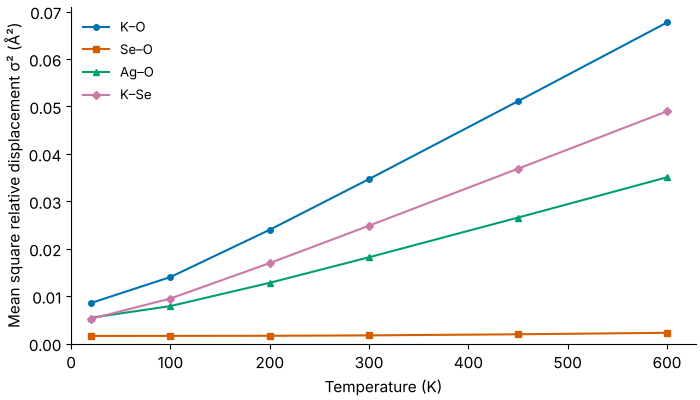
The mean σ² of each kind of near contact in S28. A stiff bond has a small value that rises slowly.

#### Pair distribution

Every pair within 13.5 Å adds a Gaussian of variance σ² at its distance. With ρᵢⱼ(r) the pairs of two elements per Å and per atom, each counted from both of its atoms, ρ the atoms per Å³ and w an element's weight, G(r) = Σ wᵢ·wⱼ·ρᵢⱼ(r)/(⟨w⟩²·r) − 4πr·ρ. Here ρ = 1/17.865. For X-rays w is taken as the atomic number, and for neutrons it is the natural element's scattering length in pymatgen's table. At 300 K, in 1/Å²:

| r (Å) | X-rays | neutrons |
| --- | --- | --- |
| 1.20 | −0.84 | −0.84 |
| 1.30 | −0.91 | −0.91 |
| 1.40 | −0.98 | −0.98 |
| 1.50 | −1.05 | −1.05 |
| 1.60 | −0.58 | −0.15 |
| 1.70 | 3.09 | 6.51 |
| 1.80 | −1.13 | −1.02 |
| 1.90 | −1.33 | −1.33 |
| 2.00 | −1.33 | −1.33 |
| 2.10 | −1.07 | −1.09 |
| 2.20 | −1.03 | −1.05 |
| 2.30 | −1.07 | −1.08 |
| 2.40 | −1.02 | −0.95 |
| 2.50 | −0.81 | −0.30 |
| 2.60 | −0.31 | 1.62 |
| 2.70 | −0.27 | 1.41 |
| 2.80 | −0.58 | −0.26 |
| 2.90 | −0.69 | −0.89 |
| 3.00 | −0.70 | −1.16 |
| 3.10 | −0.53 | −1.17 |
| 3.20 | 0.15 | −0.88 |
| 3.30 | 1.14 | −0.43 |
| 3.40 | 1.80 | −0.01 |
| 3.50 | 2.29 | 0.44 |
| 3.60 | 2.61 | 0.84 |
| 3.70 | 2.38 | 0.93 |
| 3.80 | 1.72 | 0.77 |
| 3.90 | 1.04 | 0.55 |
| 4.00 | 0.64 | 0.43 |
| 4.10 | 0.60 | 0.47 |
| 4.20 | 0.57 | 0.47 |
| 4.30 | 0.14 | 0.24 |
| 4.40 | −0.52 | −0.09 |
| 4.50 | −1.00 | −0.26 |
| 4.60 | −1.22 | −0.27 |
| 4.70 | −1.33 | −0.27 |
| 4.80 | −1.43 | −0.34 |
| 4.90 | −1.48 | −0.43 |
| 5.00 | −1.46 | −0.43 |
| 5.10 | −1.41 | −0.32 |
| 5.20 | −1.35 | −0.17 |
| 5.30 | −1.27 | −0.11 |
| 5.40 | −1.07 | −0.10 |
| 5.50 | −0.69 | −0.06 |
| 5.60 | −0.11 | 0.11 |
| 5.70 | 0.67 | 0.43 |
| 5.80 | 1.40 | 0.77 |
| 5.90 | 1.71 | 0.94 |
| 6.00 | 1.54 | 0.90 |
| 6.10 | 1.09 | 0.71 |
| 6.20 | 0.48 | 0.38 |
| 6.30 | −0.08 | −0.04 |
| 6.40 | −0.33 | −0.36 |
| 6.50 | −0.14 | −0.46 |
| 6.60 | 0.48 | −0.27 |
| 6.70 | 1.38 | 0.14 |
| 6.80 | 2.21 | 0.53 |
| 6.90 | 2.53 | 0.63 |
| 7.00 | 2.26 | 0.43 |
| 7.10 | 1.60 | 0.13 |
| 7.20 | 0.75 | −0.16 |
| 7.30 | −0.11 | −0.39 |
| 7.40 | −0.81 | −0.52 |
| 7.50 | −1.28 | −0.55 |
| 7.60 | −1.54 | −0.55 |
| 7.70 | −1.68 | −0.62 |
| 7.80 | −1.80 | −0.75 |
| 7.90 | −1.88 | −0.89 |
| 8.00 | −1.91 | −0.99 |

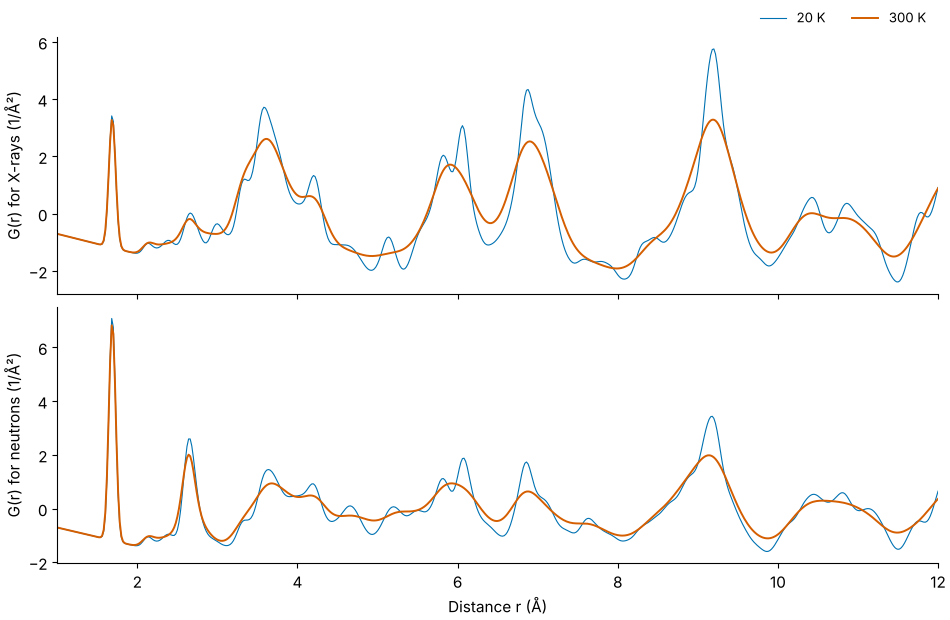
The reduced pair distribution function of S28 at 20 and 300 K, weighted for X-rays and for neutrons. The peaks' widths come from harmonic vibration alone, with no instrument's blur.

#### Kinetic energies and isotopes

An atom's kinetic energy K is half of its share of every mode's energy, and its mean force constant is its mass times its mean square angular frequency. K exceeds the classical 3kT/2 by an amount that, when hot, goes as the force constant over the mass, so among one element's sites the stiffest draws the heavy isotopes most. Modes too soft to count elsewhere are given their classical energy here. For a nominal isotope one unit heavier than the element's mean mass m, whether or not it has one, ln β = (K/kT − 3/2)/(m + 1), to first order in the mass. For the first site below at 300 K that is (53.435/25.852 − 1.5)/(16.00 + 1) = 33.35×10⁻³. Between two phases at equilibrium the difference of their 1000 ln β is the vibrational part of the fractionation, per thousand. In the heaviest elements the nucleus's size matters more.

| Element | Atoms | Nearest neighbour (Å) | K at 20 K (meV) | K at 300 K | K at 600 K | Force constant (N/m) | 1000 ln β at 300 K | At 600 K |
| --- | --- | --- | --- | --- | --- | --- | --- | --- |
| O | 1 | 1.685 | 36.545 | 53.435 | 85.786 | 219 | 33.35 | 9.36 |
| O | 1 | 1.685 | 36.596 | 53.405 | 85.785 | 219 | 33.28 | 9.36 |
| O | 1 | 1.694 | 39.638 | 54.748 | 86.467 | 236 | 36.34 | 10.14 |
| O | 1 | 1.702 | 40.065 | 54.362 | 86.189 | 228 | 35.46 | 9.82 |
| O | 1 | 1.673 | 38.480 | 54.264 | 86.281 | 232 | 35.24 | 9.93 |
| O | 1 | 1.703 | 36.426 | 52.666 | 85.257 | 204 | 31.60 | 8.76 |
| O | 1 | 1.683 | 37.006 | 53.836 | 86.058 | 227 | 34.27 | 9.67 |
| O | 1 | 1.684 | 36.170 | 53.446 | 85.833 | 221 | 33.38 | 9.42 |
| O | 1 | 1.692 | 36.067 | 53.194 | 85.650 | 215 | 32.80 | 9.21 |
| O | 1 | 1.701 | 36.313 | 52.854 | 85.400 | 208 | 32.03 | 8.92 |
| O | 1 | 1.683 | 36.463 | 53.488 | 85.854 | 221 | 33.47 | 9.44 |
| O | 1 | 1.681 | 36.893 | 53.686 | 85.966 | 224 | 33.92 | 9.57 |
| O | 1 | 1.680 | 36.105 | 53.268 | 85.715 | 217 | 32.97 | 9.28 |
| O | 1 | 1.701 | 36.576 | 53.202 | 85.603 | 213 | 32.82 | 9.16 |
| O | 1 | 1.685 | 36.170 | 53.378 | 85.790 | 219 | 33.22 | 9.37 |
| O | 1 | 1.688 | 36.399 | 53.494 | 85.847 | 221 | 33.49 | 9.43 |
| O | 1 | 1.679 | 37.118 | 53.877 | 86.064 | 227 | 34.36 | 9.68 |
| O | 1 | 1.687 | 36.325 | 53.506 | 85.865 | 221 | 33.51 | 9.45 |
| K | 1 | 2.588 | 13.055 | 40.442 | 78.398 | 52 | 1.61 | 0.41 |
| K | 1 | 2.657 | 12.741 | 40.356 | 78.354 | 50 | 1.52 | 0.38 |
| K | 1 | 2.643 | 13.714 | 40.561 | 78.457 | 56 | 1.72 | 0.43 |
| K | 1 | 2.720 | 11.569 | 40.059 | 78.202 | 40 | 1.24 | 0.31 |
| K | 1 | 2.652 | 12.170 | 40.216 | 78.282 | 45 | 1.39 | 0.35 |
| K | 1 | 2.701 | 13.108 | 40.396 | 78.373 | 51 | 1.56 | 0.39 |
| K | 1 | 2.598 | 14.843 | 40.831 | 78.594 | 65 | 1.98 | 0.50 |
| K | 1 | 2.670 | 11.631 | 40.077 | 78.211 | 41 | 1.25 | 0.32 |
| K | 1 | 2.758 | 10.578 | 39.846 | 78.094 | 33 | 1.03 | 0.26 |
| Se | 1 | 1.685 | 23.990 | 47.061 | 82.181 | 606 | 4.01 | 1.12 |
| Se | 1 | 1.673 | 23.912 | 46.878 | 82.065 | 589 | 3.92 | 1.09 |
| Se | 1 | 1.683 | 23.750 | 47.285 | 82.334 | 627 | 4.11 | 1.16 |
| Se | 1 | 1.681 | 23.646 | 47.178 | 82.267 | 618 | 4.06 | 1.14 |
| Se | 1 | 1.680 | 23.457 | 47.104 | 82.219 | 611 | 4.03 | 1.13 |
| Se | 1 | 1.679 | 23.603 | 47.315 | 82.356 | 630 | 4.13 | 1.16 |
| Ag | 1 | 2.120 | 9.147 | 40.017 | 78.194 | 110 | 0.44 | 0.11 |
| Ag | 1 | 2.377 | 6.884 | 39.281 | 77.809 | 43 | 0.18 | 0.05 |
| Ag | 1 | 2.231 | 7.471 | 39.469 | 77.906 | 60 | 0.25 | 0.06 |

### Limits

As a test, six supercells were drawn from the harmonic phonons' own distribution of displacements, with zero-point motion. This is the rms force that the harmonic constants miss in them, as a share of the whole, at the first of 100, 300 and 600 K where it passes 40%. A large share need not shift an element's mean frequency much.

| T (K) | All atoms of S28 | O | K | Se | Ag |
| --- | --- | --- | --- | --- | --- |
| 300 | 43% | 46% | 40% | 39% | 45% |

The motion is harmonic, so the peaks are symmetric. These values have no error bar of their own. With the force constants interpolated between the supercell's own wave vectors, S28 has imaginary modes down to 0.49i THz, which are left out of any sum that meets them. At q = (1/2, 0, 1/2) in the conventional cell's reciprocal axes, interpolation gives 0.49i THz, and a supercell that holds that wave vector gives 0.25i THz. So the potential has a weak instability there, and values that hang on the lowest modes are unsure. In S28 43% of the rms force at 300 K isn't harmonic, so its values at that temperature and above are rough. No separate long-range electric term is added to the phonons, so the splitting of longitudinal from transverse optical modes is missing at Γ and rough near it. The K–O shell has no clear end, as the next distance after 3.343 Å is 3.446 Å.

## Optical properties of K3AgSe2O6 in polymorph S28

It is one ordered structure, in space group P1.

#### Set-up

The cell has 36 atoms, and these vectors in Å, which fix the axes x, y and z and all fractional coordinates: a₁ = (6.0455, 0.0018, 0.0151); a₂ = (-0.0926, 6.8325, -0.0034); a₃ = (-2.7275, -0.5122, 15.4312). The ground state is that of r²SCAN+rVV10 in VASP, at 600 eV on a 3×3×1 mesh, with 282 valence electrons.

```
       N       E                     dE             d eps       ncg     rms          rms(c)
DAV:   1    -0.368192693524E+03   -0.36819E+03   -0.72807E+00  2865   0.218E+01    0.295E+00
DAV:   2    -0.368019955440E+03    0.17274E+00   -0.20278E+00  2865   0.111E+01    0.189E+00
DAV:   3    -0.367947595015E+03    0.72360E-01   -0.34045E-01  3195   0.366E+00    0.113E+00
DAV:   4    -0.367901575986E+03    0.46019E-01   -0.92970E-02  3060   0.244E+00    0.514E-01
DAV:   5    -0.367868032306E+03    0.33544E-01   -0.47483E-02  3180   0.232E+00    0.299E-01
DAV:   6    -0.367866996968E+03    0.10353E-02   -0.43957E-02  3060   0.963E-01    0.299E-01
DAV:   7    -0.367864732037E+03    0.22649E-02   -0.56720E-03  2760   0.444E-01    0.157E-01
DAV:   8    -0.367863332606E+03    0.13994E-02   -0.54691E-03  2745   0.520E-01    0.110E-01
DAV:   9    -0.367863379333E+03   -0.46727E-04   -0.24874E-03  2835   0.226E-01    0.596E-02
DAV:  10    -0.367863376566E+03    0.27670E-05   -0.34968E-04  2955   0.745E-02    0.432E-02
DAV:  11    -0.367863382572E+03   -0.60054E-05   -0.28761E-05  1875   0.385E-02
   1 F= -.36786338E+03 E0= -.36786338E+03  d E =-.244000E-14
```

Its density was then held while many empty bands were found on other meshes. ε₂ is the sum of the squared dipoles of all the vertical transitions at each energy, integrated by tetrahedra, and ε₁ follows from it by the Kramers–Kronig relation. This treats electrons and holes as independent, so it has no excitons, no local fields and no transitions that need a phonon. These are the optical run's main settings.

```
ENCUT = 600
NBANDS = 327
ISMEAR = -5
SIGMA = 0.03
METAGGA = R2SCAN
LUSE_VDW = True
BPARAM = 11.95
CPARAM = 0.0093
ICHARG = 11
LOPTICS = True
OMEGAMAX = 120
NEDOS = 12001
CSHIFT = 1e-06
```

#### Convergence

On the 4×3×1 mesh VASP's real part begins with the static tensor:

```
  frequency dependent      REAL DIELECTRIC FUNCTION (independent particle, no local field effects) density-density
     E(ev)        X           Y           Z          XY          YZ          ZX
    0.000000    3.349246    2.963840    3.291609    0.011094   -0.052433   -0.008130
```

On the 5×4×2 mesh VASP's real part begins with the static tensor:

```
  frequency dependent      REAL DIELECTRIC FUNCTION (independent particle, no local field effects) density-density
     E(ev)        X           Y           Z          XY          YZ          ZX
    0.000000    3.353313    2.975217    3.300245    0.010013   -0.052419   -0.008572
```

| Mesh | Distinct points | Bands | Complete to (eV) | Least direct gap (eV) | ε₁(0) along x | Along y | Along z | Mean |
| --- | --- | --- | --- | --- | --- | --- | --- | --- |
| 4×3×1 | 7 | 330 | 23.61 | 3.359 | 3.349 | 2.964 | 3.292 | 3.202 |
| 5×4×2 | 22 | 360 | 25.92 | 3.271 | 3.353 | 2.975 | 3.300 | 3.210 |

A run is complete up to its top band's lowest level, measured from the valence top. VASP rounds the number of bands up to suit its processors, so two meshes can have unlike numbers. The finer mesh is the one used from here on. As a check, the static limit was also summed directly from the dipoles at the mesh's points, as ε = 1 + (8π e²/V) Σ w r²/ΔE, where r² is the squared dipole as a mean over x, y and z, with e² = 14.400 eV Å, V = 637.68 Å³ and w each point's weight with its spins. That gives 3.209, against 3.210 from VASP. Up to 21 eV, where both runs are complete, this sum is 2.977 on the coarser mesh and 2.977 on the finer. The table shows how this sum and the oscillator strengths build up with the transitions' energy.

| Up to (eV) | ε₁(0) so far | Electrons' worth of strength |
| --- | --- | --- |
| 4 | 1.042 | 0.26 |
| 5 | 1.209 | 1.90 |
| 6 | 1.494 | 5.90 |
| 7 | 1.726 | 10.43 |
| 8 | 1.925 | 15.59 |
| 9 | 2.072 | 20.47 |
| 10 | 2.244 | 27.71 |
| 11 | 2.402 | 35.71 |
| 12 | 2.532 | 43.65 |
| 14 | 2.672 | 54.50 |
| 16 | 2.767 | 64.31 |
| 18 | 2.852 | 75.71 |
| 20 | 2.927 | 88.14 |
| 22 | 3.023 | 107.78 |
| 24 | 3.120 | 131.42 |
| 26 | 3.169 | 145.46 |
| 28 | 3.190 | 152.58 |
| 30 | 3.198 | 155.75 |
| all | 3.209 | 163.03 |

A complete set of bands would give about the cell's 282 electrons, so 119 are missing, all in transitions above 25.92 eV. One electron's strength at the energy ΔE adds (4π e² ħ²/mV)/ΔE² = 2.16 eV²/ΔE² to the static permittivity. So the permittivity here is too low, by at most 119 × 2.16/25.92² = 0.38, and by less as far as those transitions lie higher.

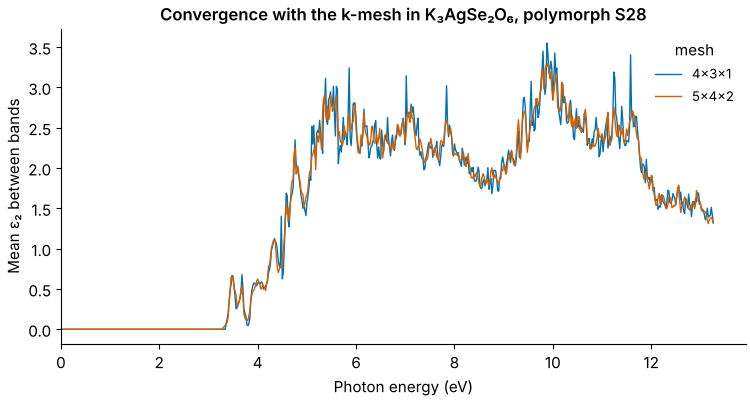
The mean ε₂ of transitions between bands on each k-mesh, as calculated, with no shift and no further smoothing.

#### The gap

The band edges were sought on the finer mesh and in a further run at the held density, at Γ and at the band edges' own points. These are VASP's levels in eV round the gap, where the edges and the least direct gap lie.

```
 k-point     2 :       0.0000    0.5000    0.5000
  band No.  band energies     occupation
    140       1.9164      2.00000
    141       2.0908      2.00000
    142       5.3631      0.00000
    143       6.1997      0.00000
 k-point     1 :       0.0000    0.5000    0.0000
  band No.  band energies     occupation
    140       1.9193      2.00000
    141       2.0883      2.00000
    142       5.3592      0.00000
    143       6.2237      0.00000
```

So r²SCAN+rVV10 has the valence top at (0, 0.5, 0.5) and the conduction bottom at (0, 0.5, 0), and its gap is 5.3592 − 2.0908 = 3.268 eV. The least direct gap is 3.271 eV, at (0, 0.5, 0).

A semilocal functional tends to make gaps too narrow, so the levels were calculated again in the hybrid HSE06. A gap needs fewer k-points than a spectrum does. It was run at 500 eV on a 3×2×1 mesh, with the band edges' own points added at no weight where the mesh lacks them. r²SCAN was run first with the same settings and no rVV10, to give the starting orbitals and a gap to compare with.

```
 k-point     5 :       0.0000    0.5000    0.5000
  band No.  band energies     occupation
    140       1.9333      2.00000
    141       2.1072      2.00000
    142       5.4140      0.00000
    143       6.2531      0.00000
 k-point     3 :       0.0000    0.5000    0.0000
  band No.  band energies     occupation
    140       1.9361      2.00000
    141       2.1046      2.00000
    142       5.4103      0.00000
    143       6.2763      0.00000
```

Its gap is 5.4103 − 2.1072 = 3.303 eV, and its least direct gap among these few points 3.306 eV. The hybrid then took these settings and cycles.

```
ENCUT = 500
NBANDS = 156
GGA = PE
LHFCALC = True
HFSCREEN = 0.20787
PRECFOCK = Fast
```

```
       N       E                     dE             d eps       ncg     rms          rms(c)
DAV:   1    -0.227094105922E+03   -0.22709E+03   -0.34524E+00  2280   0.102E+01    0.243E+00
DAV:   2    -0.227157178997E+03   -0.63073E-01   -0.41708E-01  2688   0.360E+00    0.220E+00
DAV:   3    -0.227153838915E+03    0.33401E-02   -0.43141E-02  2604   0.117E+00    0.166E+00
DAV:   4    -0.227150502828E+03    0.33361E-02   -0.75896E-03  2004   0.611E-01    0.125E+00
DAV:   5    -0.227148960549E+03    0.15423E-02   -0.19102E-03  1200   0.326E-01    0.941E-01
DAV:   6    -0.227148349060E+03    0.61149E-03   -0.23295E-03  1524   0.247E-01    0.698E-01
DAV:   7    -0.227148084879E+03    0.26418E-03   -0.68905E-04   960   0.191E-01
   1 F= -.22714808E+03 E0= -.22714808E+03  d E =-.422155E-75
```

These are its levels at every point that was run.

```
 k-point     1 :       0.0000    0.0000    0.0000
  band No.  band energies     occupation
    140       1.2070      2.00000
    141       1.3286      2.00000
    142       6.0447      0.00000
    143       6.7189      0.00000
 k-point     2 :       0.3333    0.0000    0.0000
  band No.  band energies     occupation
    140       1.0530      2.00000
    141       1.3333      2.00000
    142       5.8856      0.00000
    143       6.5626      0.00000
 k-point     3 :       0.0000    0.5000    0.0000
  band No.  band energies     occupation
    140       1.1929      2.00000
    141       1.3990      2.00000
    142       5.7819      0.00000
    143       6.6683      0.00000
 k-point     4 :       0.3333    0.5000    0.0000
  band No.  band energies     occupation
    140       1.0421      2.00000
    141       1.3858      2.00000
    142       6.0152      0.00000
    143       6.3748      0.00000
 k-point     5 :       0.0000    0.5000    0.5000
  band No.  band energies     occupation
    140       1.1865      2.00000
    141       1.4008      2.00000
    142       5.7865      0.00000
    143       6.6399      0.00000
```

The valence top lies at (0, 0.5, 0.5) and the conduction bottom at (0, 0.5, 0), so the gap is 5.7819 − 1.4008 = 4.381 eV. Among these points the least direct gap is 4.383 eV, at (0, 0.5, 0). At the same settings the hybrid thus changes the gap by +1.078 eV. Those settings, with no rVV10, a lower cutoff and fewer points, take the gap from r²SCAN+rVV10's 3.268 to 3.303 eV, which no error bar here covers. Against the gap of the spectrum's own bands, HSE06's lies 4.3811 − 3.2684 = 1.1127 eV higher. Moving all their empty levels up by that puts their least direct gap at 3.271 + 1.113 = 4.38 eV.

For an error bar both were run again on a 2×2×1 mesh. First r²SCAN, then HSE06:

```
 k-point     5 :       0.0000    0.5000    0.5000
  band No.  band energies     occupation
    140       1.9335      2.00000
    141       2.1071      2.00000
    142       5.4139      0.00000
    143       6.2531      0.00000
 k-point     3 :       0.0000    0.5000    0.0000
  band No.  band energies     occupation
    140       1.9362      2.00000
    141       2.1046      2.00000
    142       5.4102      0.00000
    143       6.2763      0.00000
```

```
 k-point     5 :       0.0000    0.5000    0.5000
  band No.  band energies     occupation
    140       1.1865      2.00000
    141       1.4005      2.00000
    142       5.7871      0.00000
    143       6.6401      0.00000
 k-point     3 :       0.0000    0.5000    0.0000
  band No.  band energies     occupation
    140       1.1931      2.00000
    141       1.3990      2.00000
    142       5.7824      0.00000
    143       6.6686      0.00000
```

Here the gaps are 5.4102 − 2.1071 = 3.303 eV and 5.7824 − 1.4005 = 4.382 eV, so the hybrid's change is +1.079 eV. HSE06's gaps on the two meshes differ by |4.3811 − 4.3819| = 0.0008 eV.

Heavy atoms' orbitals make up part of the band edges, so r²SCAN was also run with spinors and spin–orbit coupling, self-consistently on a 2×2×1 mesh with the band edges' own points added. Without the coupling it gave edges that are already printed above. These are the edges with it, where each level holds one electron.

```
 k-point     5 :       0.0000    0.5000    0.5000
  band No.  band energies     occupation
    279       1.9544      1.00000
    280       1.9544      1.00000
    281       2.1285      1.00000
    282       2.1285      1.00000
    283       5.4132      0.00000
    284       5.4132      0.00000
    285       6.2497      0.00000
    286       6.2497      0.00000
 k-point     3 :       0.0000    0.5000    0.0000
  band No.  band energies     occupation
    279       1.9569      1.00000
    280       1.9569      1.00000
    281       2.1260      1.00000
    282       2.1260      1.00000
    283       5.4094      0.00000
    284       5.4094      0.00000
    285       6.2726      0.00000
    286       6.2726      0.00000
```

The gap goes from 5.4102 − 2.1071 = 3.303 eV to 5.4094 − 2.1285 = 3.281 eV, a change of -0.022 eV. Added to HSE06's gap, that gives 4.36 eV. The spectrum below leaves the coupling out.

#### Which transitions are allowed

A transition's oscillator strength along an axis is f = ΔE |r|² / (ħ²/2m), with r the dipole between its two states, read from VASP's file WAVEDER. It is added up over degenerate levels, for one spin. ħ²/2m is 3.810 eV Å². Here and below, physical constants are CODATA's. V1 is the highest filled band and C1 the lowest empty one. Here a transition counts as allowed if f reaches 0.05 along some axis, as forbidden if it stays under 0.001, and as weak in between. These are the lowest at the points of the further run, among those from at most the 11 highest filled bands to at most the 7 lowest empty ones, with r²SCAN+rVV10's own energies.

At (0, 0.5, 0):

| ΔE (eV) | From | To | r² along x, y, z (Å²) | f along x | f along y | f along z | Kind |
| --- | --- | --- | --- | --- | --- | --- | --- |
| 3.271 | V1 (Ag d 54% and O p 37%) | C1 (O p 35%, Ag d 19%, Ag s 18% and O s 11%) | 0.0428, 0.0000, 0.0005 | 0.0367 | 0.0000 | 0.0004 | weak |
| 3.440 | V2 (O p 47% and Ag d 45%) | C1 (O p 35%, Ag d 19%, Ag s 18% and O s 11%) | 0.0038, 0.3252, 0.0137 | 0.0034 | 0.2936 | 0.0124 | allowed |
| 3.656 | V3 (O p 75% and Se p 11%) | C1 (O p 35%, Ag d 19%, Ag s 18% and O s 11%) | 0.0015, 0.0168, 0.0001 | 0.0015 | 0.0161 | 0.0001 | weak |
| 3.734 | V4 (O p 62% and Ag d 21%) | C1 (O p 35%, Ag d 19%, Ag s 18% and O s 11%) | 0.0000, 0.0125, 0.0022 | 0.0000 | 0.0122 | 0.0022 | weak |
| 3.803 | V5 (O p 53% and Ag d 39%) | C1 (O p 35%, Ag d 19%, Ag s 18% and O s 11%) | 0.0018, 0.0698, 0.0069 | 0.0018 | 0.0697 | 0.0069 | allowed |
| 3.933 | V6 (O p 57% and Ag d 33%) | C1 (O p 35%, Ag d 19%, Ag s 18% and O s 11%) | 0.0001, 0.0004, 0.0200 | 0.0001 | 0.0004 | 0.0207 | weak |
| 3.960 | V7 (Ag d 45% and O p 44%) | C1 (O p 35%, Ag d 19%, Ag s 18% and O s 11%) | 0.0146, 0.0038, 0.0000 | 0.0152 | 0.0040 | 0.0000 | weak |
| 4.050 | V8 (O p 59% and Ag d 25%) | C1 (O p 35%, Ag d 19%, Ag s 18% and O s 11%) | 0.0074, 0.0441, 0.0000 | 0.0078 | 0.0468 | 0.0000 | weak |
| 4.093 | V9 (O p 89%) | C1 (O p 35%, Ag d 19%, Ag s 18% and O s 11%) | 0.0018, 0.0009, 0.0082 | 0.0020 | 0.0009 | 0.0088 | weak |
| 4.135 | V1 (Ag d 54% and O p 37%) | C2 (O p 34%, Se p 22% and Ag s 13%) | 0.0044, 0.0637, 0.0284 | 0.0048 | 0.0691 | 0.0309 | allowed |
| 4.144 | V10 (O p 63% and Ag d 30%) | C1 (O p 35%, Ag d 19%, Ag s 18% and O s 11%) | 0.0382, 0.0020, 0.0126 | 0.0415 | 0.0022 | 0.0137 | weak |
| 4.172 | V11 (O p 79% and Ag d 15%) | C1 (O p 35%, Ag d 19%, Ag s 18% and O s 11%) | 0.0064, 0.0582, 0.0100 | 0.0070 | 0.0637 | 0.0109 | allowed |

At (0, 0.5, 0.5):

| ΔE (eV) | From | To | r² along x, y, z (Å²) | f along x | f along y | f along z | Kind |
| --- | --- | --- | --- | --- | --- | --- | --- |
| 3.272 | V1 (Ag d 54% and O p 37%) | C1 (O p 36%, Ag d 19%, Ag s 18% and O s 11%) | 0.0429, 0.0001, 0.0004 | 0.0368 | 0.0001 | 0.0003 | weak |
| 3.447 | V2 (O p 47% and Ag d 45%) | C1 (O p 36%, Ag d 19%, Ag s 18% and O s 11%) | 0.0044, 0.3156, 0.0131 | 0.0040 | 0.2855 | 0.0119 | allowed |
| 3.639 | V3 (O p 75% and Se p 11%) | C1 (O p 36%, Ag d 19%, Ag s 18% and O s 11%) | 0.0005, 0.0008, 0.0025 | 0.0004 | 0.0008 | 0.0024 | weak |
| 3.784 | V4 (O p 53% and Ag d 39%) | C1 (O p 36%, Ag d 19%, Ag s 18% and O s 11%) | 0.0002, 0.0935, 0.0012 | 0.0002 | 0.0929 | 0.0012 | allowed |
| 3.800 | V5 (O p 63% and Ag d 19%) | C1 (O p 36%, Ag d 19%, Ag s 18% and O s 11%) | 0.0004, 0.0000, 0.0002 | 0.0004 | 0.0000 | 0.0002 | forbidden |
| 3.895 | V6 (O p 58% and Ag d 31%) | C1 (O p 36%, Ag d 19%, Ag s 18% and O s 11%) | 0.0007, 0.0090, 0.0225 | 0.0007 | 0.0092 | 0.0230 | weak |
| 3.968 | V7 (Ag d 50% and O p 41%) | C1 (O p 36%, Ag d 19%, Ag s 18% and O s 11%) | 0.0130, 0.0002, 0.0032 | 0.0135 | 0.0002 | 0.0033 | weak |
| 4.068 | V8 (O p 60% and Ag d 29%) | C1 (O p 36%, Ag d 19%, Ag s 18% and O s 11%) | 0.0213, 0.0344, 0.0032 | 0.0228 | 0.0367 | 0.0035 | weak |
| 4.096 | V9 (O p 84% and Ag d 10%) | C1 (O p 36%, Ag d 19%, Ag s 18% and O s 11%) | 0.0033, 0.0052, 0.0108 | 0.0035 | 0.0056 | 0.0116 | weak |
| 4.109 | V1 (Ag d 54% and O p 37%) | C2 (O p 32%, Se p 22% and Ag s 13%) | 0.0032, 0.0731, 0.0256 | 0.0035 | 0.0788 | 0.0276 | allowed |
| 4.164 | V10 (O p 78% and Ag d 15%) | C1 (O p 36%, Ag d 19%, Ag s 18% and O s 11%) | 0.0053, 0.0188, 0.0076 | 0.0058 | 0.0206 | 0.0083 | weak |
| 4.178 | V11 (O p 79% and Ag d 15%) | C1 (O p 36%, Ag d 19%, Ag s 18% and O s 11%) | 0.0081, 0.0545, 0.0013 | 0.0089 | 0.0598 | 0.0014 | allowed |

At Γ:

| ΔE (eV) | From | To | r² along x, y, z (Å²) | f along x | f along y | f along z | Kind |
| --- | --- | --- | --- | --- | --- | --- | --- |
| 3.579 | V1 (Ag d 49% and O p 42%) | C1 (O p 36%, Ag s 16%, Ag d 15% and Se p 13%) | 0.0300, 0.0221, 0.0116 | 0.0282 | 0.0208 | 0.0109 | weak |
| 3.693 | V2 (Ag d 60% and O p 32%) | C1 (O p 36%, Ag s 16%, Ag d 15% and Se p 13%) | 0.0117, 0.1280, 0.0008 | 0.0114 | 0.1241 | 0.0007 | allowed |
| 3.993 | V3 (Ag d 49% and O p 45%) | C1 (O p 36%, Ag s 16%, Ag d 15% and Se p 13%) | 0.0036, 0.0135, 0.0076 | 0.0037 | 0.0141 | 0.0080 | weak |
| 4.051 | V4 (O p 62% and Ag d 19%) | C1 (O p 36%, Ag s 16%, Ag d 15% and Se p 13%) | 0.0014, 0.0016, 0.0027 | 0.0015 | 0.0017 | 0.0028 | weak |
| 4.063 | V5 (O p 60% and Ag d 24%) | C1 (O p 36%, Ag s 16%, Ag d 15% and Se p 13%) | 0.0002, 0.0095, 0.0253 | 0.0003 | 0.0101 | 0.0270 | weak |
| 4.191 | V6 (O p 60% and Ag d 28%) | C1 (O p 36%, Ag s 16%, Ag d 15% and Se p 13%) | 0.0003, 0.0538, 0.0105 | 0.0003 | 0.0592 | 0.0115 | allowed |
| 4.236 | V1 (Ag d 49% and O p 42%) | C2 (O p 31%, Ag s 17% and Se p 11%) | 0.0106, 0.0020, 0.0024 | 0.0118 | 0.0022 | 0.0027 | weak |
| 4.242 | V7 (O p 65% and Ag d 15%) | C1 (O p 36%, Ag s 16%, Ag d 15% and Se p 13%) | 0.0001, 0.0013, 0.0094 | 0.0001 | 0.0014 | 0.0105 | weak |
| 4.286 | V8 (O p 74% and Ag d 15%) | C1 (O p 36%, Ag s 16%, Ag d 15% and Se p 13%) | 0.0007, 0.0067, 0.0020 | 0.0008 | 0.0076 | 0.0023 | weak |
| 4.350 | V9 (O p 79% and Ag d 18%) | C1 (O p 36%, Ag s 16%, Ag d 15% and Se p 13%) | 0.0167, 0.0016, 0.0249 | 0.0190 | 0.0018 | 0.0284 | weak |
| 4.351 | V2 (Ag d 60% and O p 32%) | C2 (O p 31%, Ag s 17% and Se p 11%) | 0.0507, 0.0194, 0.0139 | 0.0579 | 0.0221 | 0.0159 | allowed |
| 4.413 | V10 (O p 60% and Ag d 36%) | C1 (O p 36%, Ag s 16%, Ag d 15% and Se p 13%) | 0.0554, 0.0317, 0.0117 | 0.0642 | 0.0368 | 0.0135 | allowed |

The lowest transition, at (0, 0.5, 0), goes from Ag d 54% and O p 37% to O p 35%, Ag d 19%, Ag s 18% and O s 11%. It is weak, with f = 0.037 along x. The lowest allowed one at the points listed lies 0.169 eV higher, at (0, 0.5, 0).

#### The spectrum

These are rows of VASP's imaginary part, every 0.1 eV and then every 0.5, on the 5×4×2 mesh, from just under the gap, before any shift.

```
  frequency dependent IMAGINARY DIELECTRIC FUNCTION (independent particle, no local field effects) density-density
     E(ev)      X         Y         Z        XY        YZ        ZX
    3.000000    0.000000    0.000000    0.000000    0.000000    0.000000    0.000000
    3.100000    0.000000    0.000000    0.000000    0.000000    0.000000    0.000000
    3.200000    0.000000    0.000000    0.000000    0.000000    0.000000    0.000000
    3.300000    0.030419    0.025113    0.002433    0.002803    0.003895   -0.004433
    3.400000    0.165543    0.215385    0.017489    0.039207    0.020220   -0.028227
    3.500000    0.695389    1.362999    0.129840    0.407300    0.106357   -0.107717
    3.600000    0.033779    0.868838    0.040403   -0.035091    0.160114   -0.012469
    3.700000    0.162444    1.072616    0.075394   -0.069788    0.165145   -0.043264
    3.800000    0.072323    0.217417    0.031495   -0.049155    0.012357    0.009721
    3.900000    0.504642    0.485573    0.443378    0.216901    0.032792    0.244655
    4.000000    0.611879    0.653244    0.617587    0.168146   -0.037582    0.206552
    4.100000    0.580884    0.576454    0.495705    0.294083   -0.079707    0.111208
    4.200000    0.733213    0.504213    0.609978    0.284913   -0.017478    0.086764
    4.300000    0.996307    1.202920    0.911176    0.323409   -0.102912   -0.059664
    4.400000    0.759525    0.652897    0.852061    0.140303    0.052987    0.128730
    4.500000    0.956400    0.674567    0.621314    0.132104    0.051522   -0.047361
    4.600000    1.855465    1.046069    1.317028   -0.130220   -0.202256   -0.287676
    4.700000    2.621610    0.977461    1.899713   -0.287063   -0.404743   -0.568138
    4.800000    2.477737    1.270612    2.097295   -0.549925   -0.086617   -0.538655
    4.900000    1.622378    1.227405    2.153619   -0.345170   -0.140994   -0.071383
    5.000000    1.927864    1.084724    1.882643   -0.140000   -0.108008   -0.001919
    5.100000    2.062723    1.328104    3.018385   -0.069613   -0.203479    0.103498
    5.200000    2.867600    1.094770    2.968382   -0.062627   -0.111911    0.266902
    5.300000    3.318616    1.116460    2.115567    0.060396   -0.193007   -0.111873
    5.400000    3.391070    1.468082    2.810573   -0.039926   -0.258609    0.296014
    5.500000    3.720536    1.650775    3.150136    0.174505   -0.300928   -0.138316
    5.600000    3.448206    1.885994    3.452254    0.109613   -0.002972   -0.366084
    5.700000    2.432613    1.806032    2.799482   -0.006680   -0.195724   -0.056483
    5.800000    2.217434    2.186798    2.683873   -0.103096   -0.148580    0.193574
    5.900000    2.353250    2.319121    2.634930   -0.072914   -0.076143    0.289781
    6.000000    2.407041    2.484797    2.485672   -0.144732   -0.192355    0.022707
    6.100000    2.464897    2.675833    2.418093   -0.074304   -0.105629   -0.165010
    6.200000    2.623397    2.211429    2.482854   -0.024441   -0.205971   -0.321109
    6.300000    2.581536    2.015999    2.369377   -0.055075   -0.063809   -0.319265
    6.400000    2.807429    1.894417    2.247333   -0.103232   -0.174041   -0.028049
    6.500000    2.775817    1.691829    2.186049    0.024625   -0.188261   -0.077746
    6.600000    2.894964    1.941636    2.233477   -0.090443   -0.175069    0.019292
    6.700000    2.314366    1.827736    2.645690    0.098705   -0.268434   -0.048063
    6.800000    2.410849    2.061368    2.982021    0.158950   -0.153982    0.007384
    6.900000    2.718641    1.984178    2.509518    0.086019   -0.156941    0.076085
    7.000000    2.372878    1.842291    2.621169   -0.115372   -0.238618    0.102628
    7.100000    2.579050    2.123185    2.894119   -0.059870   -0.205100    0.013975
    7.200000    2.684956    1.698174    2.830622   -0.072776   -0.009546   -0.045921
    7.300000    2.848448    1.555492    2.752486   -0.086194   -0.076562    0.097304
    7.400000    2.505821    1.319826    2.299274    0.015483    0.033456    0.055950
    7.500000    3.157346    1.379566    2.317145   -0.058929   -0.177859    0.056838
    7.600000    2.769717    1.387398    2.636881   -0.018768   -0.299056   -0.153275
    7.700000    2.776963    1.056305    2.875320   -0.005744   -0.142237   -0.177368
    7.800000    3.220284    1.090952    3.161779    0.004656   -0.173112   -0.084074
    7.900000    2.991767    1.145594    3.133435    0.010762   -0.276794   -0.282033
    8.000000    2.604201    1.077907    2.953315    0.033804   -0.150827   -0.105098
    8.100000    2.514371    1.049948    2.623247    0.096592   -0.195653   -0.090129
    8.200000    2.519733    1.339224    2.524626    0.083888   -0.160420    0.029753
    8.300000    2.564802    1.295330    2.249169    0.002929   -0.125678    0.114528
    8.400000    2.322936    1.215134    2.259029    0.097345   -0.060237    0.036790
    8.500000    2.232197    1.154575    2.013841    0.059631    0.010919    0.086518
    8.600000    2.315551    1.202310    2.232549    0.056650   -0.133035    0.107606
    8.700000    2.059309    1.121059    2.093354    0.038676   -0.065091    0.117974
    8.800000    2.083175    1.262405    2.178476    0.104554    0.019838    0.183585
    8.900000    2.198641    1.196372    1.981609    0.169135    0.027395    0.175558
    9.000000    2.372049    1.334560    2.489379    0.024887   -0.044345    0.172489
    9.100000    2.367942    1.682797    2.465410    0.101553   -0.253024    0.202724
    9.200000    2.358725    1.472933    2.384557    0.030289   -0.081983    0.170167
    9.300000    2.886787    1.691216    3.180532    0.004285    0.119969    0.286458
    9.400000    3.013696    1.913074    3.035532    0.172064    0.181240   -0.016990
    9.500000    2.481952    1.951474    2.411387   -0.016571   -0.063412   -0.109516
    9.600000    2.644629    2.319692    2.747947    0.024990    0.109732   -0.094367
    9.700000    2.661297    2.928225    2.680774   -0.000158   -0.003790   -0.084840
    9.800000    2.804070    4.028419    2.853486   -0.038049    0.339236   -0.092244
    9.900000    2.842330    4.292549    2.852085   -0.061608    0.469726    0.079872
   10.000000    2.591035    3.378640    2.440761   -0.006367   -0.257712   -0.092404
   10.100000    2.315244    3.367525    2.390384    0.052821    0.126223   -0.010611
   10.200000    2.861914    3.643596    2.687983   -0.178102   -0.254257   -0.024356
   10.300000    2.564812    2.954747    2.424259   -0.075569    0.007137   -0.041945
   10.400000    2.511427    2.908272    2.665927   -0.100673   -0.084890    0.036072
   10.500000    2.600465    2.591119    2.661417   -0.147830   -0.014488    0.072122
   10.600000    2.281718    2.818349    2.522406   -0.080086    0.176310    0.014649
   10.700000    2.279059    2.427660    2.302858   -0.157478    0.066935    0.093269
   10.800000    2.045908    2.514377    2.179243   -0.168873   -0.022184    0.007935
   10.900000    2.074862    2.782780    2.171677   -0.182892    0.101361   -0.017976
   11.000000    2.173534    2.729736    2.324681   -0.035642    0.119553   -0.183699
   11.100000    2.341783    3.355523    2.095379   -0.035715   -0.007847   -0.115754
   11.200000    1.945078    2.963536    2.031594    0.061818    0.126855    0.038629
   11.300000    1.984521    2.973589    2.376539   -0.021539    0.066559    0.019893
   11.400000    2.108488    2.757665    2.396024   -0.011518    0.066449   -0.050267
   11.500000    2.353391    2.598486    2.648008    0.052932    0.133494   -0.028075
   11.600000    2.646135    2.475368    2.919945    0.064712    0.181779   -0.087287
   11.700000    2.444281    2.288483    2.434317   -0.078911   -0.056439   -0.121180
   11.800000    2.240604    2.127046    2.078562    0.012598    0.027927   -0.107158
   11.900000    2.087379    2.026385    1.848249    0.061480   -0.014435    0.038603
   12.000000    1.878103    1.820775    2.017047    0.056725   -0.025626   -0.158742
   12.100000    1.567334    1.492174    1.512346    0.001890    0.006405   -0.049220
   12.200000    1.572379    1.509208    1.456486    0.017430   -0.008153   -0.009329
   12.300000    1.549230    1.429246    1.472349   -0.027151    0.035964    0.008483
   12.400000    1.996927    1.388098    1.554625   -0.076186    0.031989    0.115815
   12.500000    1.827407    1.370262    1.503094   -0.026358   -0.014738   -0.077071
   12.600000    1.637381    1.308863    1.360842   -0.006888    0.038337   -0.085578
   12.700000    1.827194    1.371044    1.607759   -0.028060    0.014772   -0.017067
   12.800000    1.642028    1.313939    1.600543    0.026049    0.044166   -0.068595
   12.900000    1.595625    1.371398    1.551947    0.066895   -0.068375   -0.057936
   13.000000    1.602418    1.477476    1.693705    0.004749   -0.028298   -0.076092
   13.100000    1.471080    1.400445    1.477772    0.020546   -0.021864    0.080059
   13.200000    1.291531    1.391920    1.412886    0.026422   -0.026258   -0.038862
   13.500000    1.160779    1.347362    1.226211    0.000513   -0.009653    0.031620
   14.000000    1.063990    1.135479    1.168745   -0.026638    0.051194    0.030447
   14.500000    1.030182    1.158526    1.090414   -0.000613    0.004739    0.044022
   15.000000    1.080318    0.985369    1.130389    0.010437   -0.005364    0.004688
   15.500000    1.102270    1.064429    1.231656    0.028620    0.025300    0.011885
   16.000000    1.204292    0.922015    1.192449   -0.000772    0.007984   -0.005605
   16.500000    1.337663    1.061117    1.267783    0.022605   -0.054150   -0.021090
   17.000000    1.217973    1.092361    1.158713    0.036438   -0.067046   -0.012527
   17.500000    1.127484    0.955356    1.044629   -0.002158   -0.011704    0.015223
   18.000000    1.010779    0.978923    0.985000   -0.019764   -0.027036    0.022156
   18.500000    1.055694    1.143592    1.031804    0.053797   -0.010630    0.002122
   19.000000    0.952003    1.093248    0.986980    0.011061   -0.010558   -0.032355
   19.500000    1.145588    1.035485    1.128901    0.039018    0.012295   -0.011618
   20.000000    1.478357    1.431197    1.509805    0.018824    0.012845   -0.007189
   20.500000    1.699194    1.863176    1.744892   -0.085086   -0.014631   -0.083623
   21.000000    1.609627    1.710309    1.567082   -0.010189    0.080769   -0.019192
   21.500000    1.588533    1.668599    1.429958    0.010299    0.035823   -0.016616
   22.000000    1.459475    1.473482    1.449274   -0.020327    0.084980   -0.011975
   22.500000    1.863336    1.641669    1.846813   -0.029233   -0.004612   -0.037623
   23.000000    1.791991    1.967771    1.720719   -0.064699    0.142146   -0.031633
   23.500000    1.628160    1.970668    1.496676   -0.046107    0.053374   -0.038462
```

Every transition under 30 eV was moved up by the 1.113 eV that brings the gap to HSE06's, with its dipole kept, and ε₁ was found again. That takes the mean static permittivity from 3.21 to 2.96, with principal values from 2.75 to 3.08.

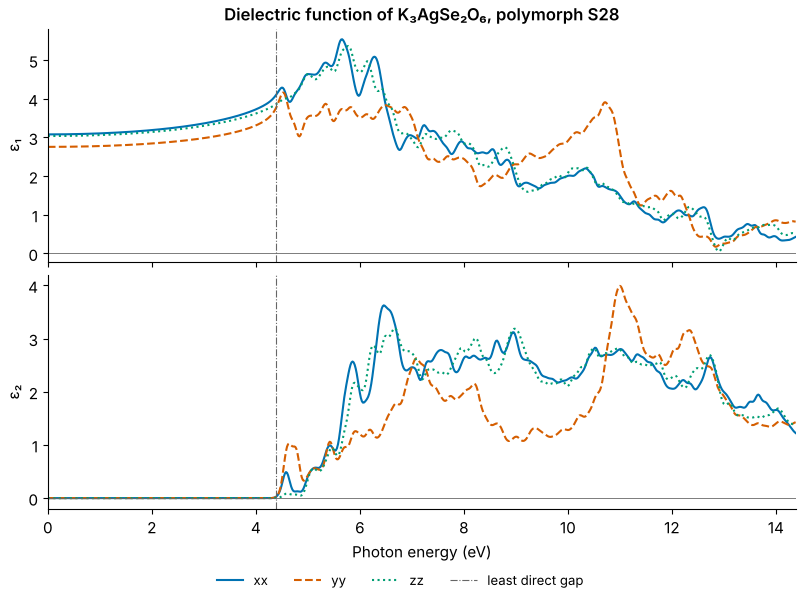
The real (top) and imaginary (bottom) diagonal parts of the dielectric tensor from independent transitions in r²SCAN+rVV10, moved up by 1.11 eV to HSE06's gap, smoothed by 0.05 eV.

The table gives the tensor that results, in the axes above, each value as a mean over 0.02 eV. The complex index is n + ik = √ε, the absorption coefficient is α = 4πk/λ, and the reflectance face on is |(√ε − 1)/(√ε + 1)|². In the table n, k and α are those of the mean of the tensor's diagonal, and R is the mean over its three principal polarisations.

| Energy (eV) | ε₁ xx | ε₁ yy | ε₁ zz | ε₁ xy | ε₁ xz | ε₁ yz | ε₂ xx | ε₂ yy | ε₂ zz | ε₂ xy | ε₂ xz | ε₂ yz | n | k | α (1/µm) | R (%) |
| --- | --- | --- | --- | --- | --- | --- | --- | --- | --- | --- | --- | --- | --- | --- | --- | --- |
| 0.0 | 3.08 | 2.76 | 3.04 | 0.01 | -0.01 | -0.04 | 0.00 | 0.00 | 0.00 | 0.00 | 0.00 | 0.00 | 1.720 | 0.000 | 0.00 | 7.0 |
| 0.5 | 3.09 | 2.76 | 3.04 | 0.01 | -0.01 | -0.04 | 0.00 | 0.00 | 0.00 | 0.00 | 0.00 | 0.00 | 1.722 | 0.000 | 0.00 | 7.0 |
| 1.0 | 3.11 | 2.78 | 3.06 | 0.01 | -0.01 | -0.05 | 0.00 | 0.00 | 0.00 | 0.00 | 0.00 | 0.00 | 1.727 | 0.000 | 0.00 | 7.1 |
| 1.5 | 3.14 | 2.80 | 3.09 | 0.01 | -0.01 | -0.05 | 0.00 | 0.00 | 0.00 | 0.00 | 0.00 | 0.00 | 1.736 | 0.000 | 0.00 | 7.2 |
| 2.0 | 3.19 | 2.84 | 3.14 | 0.01 | -0.01 | -0.05 | 0.00 | 0.00 | 0.00 | 0.00 | 0.00 | 0.00 | 1.749 | 0.000 | 0.00 | 7.4 |
| 2.5 | 3.26 | 2.90 | 3.21 | 0.01 | -0.01 | -0.05 | 0.00 | 0.00 | 0.00 | 0.00 | 0.00 | 0.00 | 1.768 | 0.000 | 0.00 | 7.7 |
| 3.0 | 3.36 | 2.98 | 3.30 | 0.01 | -0.01 | -0.05 | 0.00 | 0.00 | 0.00 | 0.00 | 0.00 | 0.00 | 1.793 | 0.000 | 0.00 | 8.1 |
| 3.4 | 3.47 | 3.08 | 3.40 | 0.02 | -0.01 | -0.05 | 0.00 | 0.00 | 0.00 | 0.00 | 0.00 | 0.00 | 1.821 | 0.000 | 0.00 | 8.5 |
| 3.5 | 3.51 | 3.10 | 3.43 | 0.02 | -0.01 | -0.05 | 0.00 | 0.00 | 0.00 | 0.00 | 0.00 | 0.00 | 1.829 | 0.000 | 0.00 | 8.6 |
| 3.6 | 3.54 | 3.14 | 3.46 | 0.02 | -0.01 | -0.05 | 0.00 | 0.00 | 0.00 | 0.00 | 0.00 | 0.00 | 1.838 | 0.000 | 0.00 | 8.7 |
| 3.7 | 3.58 | 3.17 | 3.50 | 0.02 | -0.01 | -0.05 | 0.00 | 0.00 | 0.00 | 0.00 | 0.00 | 0.00 | 1.848 | 0.000 | 0.00 | 8.9 |
| 3.8 | 3.62 | 3.21 | 3.53 | 0.03 | -0.01 | -0.05 | 0.00 | 0.00 | 0.00 | 0.00 | 0.00 | 0.00 | 1.859 | 0.000 | 0.00 | 9.0 |
| 3.9 | 3.67 | 3.26 | 3.57 | 0.03 | -0.01 | -0.05 | 0.00 | 0.00 | 0.00 | 0.00 | 0.00 | 0.00 | 1.871 | 0.000 | 0.00 | 9.2 |
| 4.0 | 3.73 | 3.31 | 3.62 | 0.03 | -0.01 | -0.05 | 0.00 | 0.00 | 0.00 | 0.00 | 0.00 | 0.00 | 1.884 | 0.000 | 0.00 | 9.4 |
| 4.1 | 3.79 | 3.37 | 3.67 | 0.04 | -0.01 | -0.05 | 0.00 | 0.00 | 0.00 | 0.00 | 0.00 | 0.00 | 1.900 | 0.000 | 0.00 | 9.6 |
| 4.2 | 3.86 | 3.46 | 3.72 | 0.05 | -0.02 | -0.05 | 0.00 | 0.00 | 0.00 | 0.00 | 0.00 | 0.00 | 1.918 | 0.000 | 0.00 | 9.9 |
| 4.3 | 3.96 | 3.57 | 3.79 | 0.06 | -0.02 | -0.04 | 0.00 | 0.00 | 0.00 | 0.00 | 0.00 | 0.00 | 1.942 | 0.000 | 0.00 | 10.2 |
| 4.4 | 4.12 | 3.78 | 3.87 | 0.09 | -0.03 | -0.02 | 0.02 | 0.01 | 0.00 | 0.00 | 0.00 | 0.00 | 1.980 | 0.003 | 0.12 | 10.8 |
| 4.5 | 4.37 | 4.20 | 3.97 | 0.22 | -0.04 | 0.03 | 0.15 | 0.18 | 0.02 | 0.04 | -0.02 | 0.02 | 2.045 | 0.028 | 1.28 | 11.8 |
| 4.6 | 3.92 | 3.92 | 4.00 | -0.03 | -0.02 | -0.08 | 0.64 | 1.15 | 0.11 | 0.32 | -0.09 | 0.13 | 1.993 | 0.159 | 7.43 | 11.5 |
| 4.7 | 3.97 | 3.42 | 4.08 | -0.16 | 0.04 | -0.07 | 0.04 | 0.84 | 0.04 | -0.04 | -0.01 | 0.16 | 1.957 | 0.078 | 3.71 | 10.7 |
| 4.8 | 4.20 | 2.90 | 4.17 | 0.00 | 0.07 | -0.24 | 0.18 | 1.22 | 0.09 | -0.08 | -0.05 | 0.20 | 1.943 | 0.128 | 6.21 | 10.8 |
| 4.9 | 4.46 | 3.25 | 4.42 | 0.20 | 0.12 | -0.22 | 0.08 | 0.23 | 0.02 | -0.06 | 0.00 | 0.02 | 2.011 | 0.028 | 1.38 | 11.2 |
| 5.0 | 4.65 | 3.56 | 4.69 | 0.11 | 0.11 | -0.17 | 0.48 | 0.46 | 0.38 | 0.21 | 0.23 | 0.03 | 2.076 | 0.106 | 5.37 | 12.3 |
| 5.1 | 4.65 | 3.57 | 4.51 | 0.08 | -0.06 | -0.24 | 0.59 | 0.61 | 0.62 | 0.17 | 0.22 | -0.01 | 2.065 | 0.147 | 7.61 | 12.2 |
| 5.2 | 4.66 | 3.61 | 4.55 | 0.05 | -0.13 | -0.16 | 0.55 | 0.54 | 0.47 | 0.27 | 0.10 | -0.09 | 2.071 | 0.126 | 6.62 | 12.3 |
| 5.3 | 5.00 | 3.84 | 4.81 | -0.02 | -0.19 | -0.14 | 0.68 | 0.50 | 0.57 | 0.28 | 0.09 | -0.02 | 2.137 | 0.136 | 7.31 | 13.2 |
| 5.4 | 4.89 | 3.80 | 4.92 | -0.18 | -0.12 | -0.13 | 1.05 | 1.21 | 0.82 | 0.36 | -0.06 | -0.08 | 2.144 | 0.240 | 13.12 | 13.8 |
| 5.5 | 4.77 | 3.26 | 4.55 | -0.39 | -0.22 | -0.12 | 0.83 | 0.75 | 0.94 | 0.19 | 0.15 | 0.05 | 2.057 | 0.204 | 11.40 | 12.3 |
| 5.6 | 5.47 | 3.66 | 4.95 | -0.35 | -0.40 | -0.38 | 0.94 | 0.71 | 0.69 | 0.13 | 0.00 | 0.09 | 2.174 | 0.180 | 10.22 | 13.8 |
| 5.7 | 5.45 | 3.67 | 5.19 | -0.44 | -0.39 | -0.42 | 1.96 | 1.13 | 1.46 | -0.15 | -0.32 | -0.14 | 2.211 | 0.343 | 19.81 | 15.0 |
| 5.8 | 5.18 | 3.84 | 5.46 | -0.52 | -0.25 | -0.14 | 2.57 | 0.94 | 1.83 | -0.22 | -0.55 | -0.42 | 2.233 | 0.399 | 23.45 | 15.7 |
| 5.9 | 4.33 | 3.61 | 4.68 | -0.10 | 0.37 | -0.10 | 2.44 | 1.26 | 2.11 | -0.54 | -0.58 | -0.10 | 2.102 | 0.461 | 27.55 | 14.7 |
| 6.0 | 3.88 | 3.55 | 4.68 | 0.14 | 0.30 | -0.09 | 1.82 | 1.18 | 2.13 | -0.33 | -0.10 | -0.14 | 2.052 | 0.417 | 25.35 | 13.5 |
| 6.1 | 4.58 | 3.61 | 4.91 | 0.10 | 0.49 | -0.19 | 1.91 | 1.09 | 1.95 | -0.10 | -0.14 | -0.09 | 2.125 | 0.388 | 23.99 | 14.2 |
| 6.2 | 4.99 | 3.50 | 4.92 | 0.14 | 0.17 | -0.06 | 1.92 | 1.35 | 2.85 | -0.10 | 0.13 | -0.22 | 2.165 | 0.471 | 29.57 | 15.3 |
| 6.3 | 5.19 | 3.52 | 4.30 | 0.15 | 0.23 | -0.15 | 2.60 | 1.05 | 2.64 | -0.10 | 0.15 | -0.08 | 2.139 | 0.491 | 31.33 | 15.1 |
| 6.4 | 4.62 | 3.74 | 4.18 | 0.08 | -0.08 | -0.13 | 3.44 | 1.13 | 2.34 | 0.06 | 0.10 | -0.21 | 2.116 | 0.545 | 35.33 | 15.4 |
| 6.5 | 3.77 | 3.88 | 3.66 | 0.09 | 0.02 | -0.11 | 3.46 | 1.41 | 3.05 | -0.05 | 0.29 | -0.24 | 2.047 | 0.646 | 42.54 | 15.9 |
| 6.6 | 3.34 | 3.77 | 3.82 | 0.08 | -0.19 | -0.06 | 3.71 | 1.67 | 3.24 | 0.16 | -0.07 | -0.30 | 2.035 | 0.705 | 47.18 | 16.4 |
| 6.7 | 2.94 | 3.61 | 3.29 | 0.00 | -0.14 | 0.12 | 3.29 | 1.86 | 3.39 | 0.08 | -0.17 | -0.08 | 1.953 | 0.729 | 49.50 | 15.8 |
| 6.8 | 2.67 | 3.73 | 3.06 | -0.15 | 0.08 | -0.19 | 2.41 | 1.68 | 2.87 | 0.04 | -0.05 | -0.14 | 1.880 | 0.617 | 42.54 | 13.6 |
| 6.9 | 2.91 | 3.76 | 3.11 | -0.19 | 0.01 | 0.00 | 2.34 | 2.17 | 2.70 | -0.04 | 0.17 | -0.17 | 1.911 | 0.629 | 43.96 | 13.9 |
| 7.0 | 2.96 | 3.47 | 2.96 | 0.08 | -0.16 | -0.10 | 2.49 | 2.32 | 2.61 | -0.13 | 0.28 | -0.08 | 1.886 | 0.655 | 46.50 | 14.0 |
| 7.1 | 2.82 | 2.89 | 2.66 | -0.10 | -0.24 | -0.06 | 2.63 | 2.78 | 2.67 | -0.08 | 0.05 | -0.15 | 1.826 | 0.737 | 53.06 | 14.4 |
| 7.2 | 3.45 | 2.78 | 3.04 | -0.01 | -0.22 | -0.05 | 2.21 | 2.50 | 2.09 | -0.09 | -0.14 | -0.09 | 1.860 | 0.609 | 44.43 | 13.0 |
| 7.3 | 3.11 | 2.27 | 3.06 | 0.07 | -0.06 | -0.07 | 2.58 | 2.36 | 2.44 | -0.06 | -0.32 | -0.20 | 1.810 | 0.680 | 50.29 | 13.4 |
| 7.4 | 3.26 | 2.54 | 3.04 | -0.03 | 0.10 | 0.05 | 2.50 | 2.06 | 2.38 | -0.08 | -0.30 | -0.08 | 1.829 | 0.632 | 47.40 | 12.9 |
| 7.5 | 3.12 | 2.34 | 2.99 | 0.15 | 0.22 | -0.19 | 2.78 | 1.94 | 2.24 | -0.10 | -0.06 | -0.14 | 1.798 | 0.645 | 49.05 | 12.7 |
| 7.6 | 2.83 | 2.33 | 2.89 | 0.12 | 0.13 | 0.10 | 2.93 | 1.89 | 2.43 | 0.02 | -0.11 | -0.27 | 1.775 | 0.681 | 52.49 | 13.0 |
| 7.7 | 2.79 | 2.63 | 3.13 | -0.03 | 0.03 | 0.02 | 2.91 | 1.96 | 2.35 | -0.06 | 0.05 | -0.20 | 1.814 | 0.663 | 51.75 | 13.2 |
| 7.8 | 2.58 | 2.36 | 3.16 | 0.20 | 0.18 | 0.01 | 2.31 | 1.88 | 2.62 | 0.06 | -0.05 | -0.26 | 1.764 | 0.643 | 50.86 | 12.3 |
| 7.9 | 2.90 | 2.53 | 3.17 | 0.04 | 0.09 | 0.05 | 2.27 | 1.88 | 2.74 | 0.19 | -0.01 | -0.17 | 1.808 | 0.635 | 50.86 | 12.7 |
| 8.0 | 2.93 | 2.49 | 2.64 | -0.19 | 0.17 | 0.05 | 2.63 | 1.93 | 2.64 | 0.11 | 0.03 | -0.16 | 1.773 | 0.676 | 54.85 | 13.0 |
| 8.1 | 2.62 | 2.26 | 2.75 | -0.10 | 0.03 | -0.02 | 2.45 | 1.96 | 2.77 | -0.11 | 0.10 | -0.22 | 1.737 | 0.689 | 56.56 | 12.7 |
| 8.2 | 2.57 | 2.12 | 2.70 | 0.01 | 0.00 | 0.18 | 2.68 | 2.18 | 2.94 | -0.06 | 0.07 | -0.23 | 1.738 | 0.748 | 62.15 | 13.7 |
| 8.3 | 2.59 | 1.61 | 2.13 | 0.02 | -0.02 | 0.15 | 2.60 | 1.80 | 2.89 | -0.08 | 0.02 | -0.04 | 1.632 | 0.745 | 62.68 | 12.7 |
| 8.4 | 2.64 | 1.83 | 2.40 | 0.07 | 0.02 | 0.03 | 2.75 | 1.55 | 2.65 | -0.07 | 0.11 | -0.06 | 1.665 | 0.696 | 59.26 | 12.1 |
| 8.5 | 2.62 | 1.92 | 2.19 | 0.08 | -0.02 | 0.07 | 2.55 | 1.36 | 2.34 | 0.00 | 0.05 | 0.01 | 1.629 | 0.640 | 55.11 | 10.9 |
| 8.6 | 2.78 | 2.09 | 2.47 | 0.01 | -0.20 | -0.14 | 3.05 | 1.41 | 2.35 | -0.02 | 0.11 | -0.15 | 1.700 | 0.668 | 58.20 | 11.9 |
| 8.7 | 2.22 | 1.99 | 2.72 | 0.07 | -0.12 | 0.02 | 2.74 | 1.35 | 2.48 | -0.04 | -0.15 | -0.28 | 1.657 | 0.661 | 58.26 | 11.5 |
| 8.8 | 2.49 | 2.00 | 2.88 | 0.09 | -0.07 | 0.10 | 2.67 | 1.04 | 2.72 | -0.01 | -0.15 | -0.13 | 1.691 | 0.634 | 56.57 | 11.4 |
| 8.9 | 2.47 | 2.27 | 2.59 | 0.11 | -0.03 | -0.02 | 3.00 | 1.06 | 3.03 | -0.02 | -0.11 | -0.12 | 1.709 | 0.691 | 62.37 | 12.6 |
| 9.0 | 1.78 | 2.32 | 2.11 | 0.00 | 0.10 | 0.02 | 3.04 | 1.16 | 3.10 | 0.04 | -0.28 | -0.24 | 1.623 | 0.750 | 68.38 | 13.1 |
| 9.1 | 1.78 | 2.34 | 1.66 | 0.09 | 0.22 | 0.19 | 2.54 | 1.02 | 2.96 | 0.03 | -0.15 | -0.16 | 1.555 | 0.699 | 64.43 | 12.1 |
| 9.2 | 1.83 | 2.53 | 1.55 | 0.07 | 0.19 | 0.13 | 2.56 | 1.08 | 2.79 | 0.10 | -0.09 | -0.21 | 1.563 | 0.685 | 63.88 | 12.1 |
| 9.3 | 1.73 | 2.56 | 1.65 | 0.01 | 0.20 | 0.21 | 2.60 | 1.37 | 2.53 | 0.11 | 0.04 | -0.19 | 1.568 | 0.692 | 65.19 | 12.1 |
| 9.4 | 1.72 | 2.46 | 1.55 | 0.00 | 0.12 | 0.19 | 2.62 | 1.37 | 2.41 | -0.01 | 0.11 | -0.12 | 1.545 | 0.690 | 65.72 | 11.8 |
| 9.5 | 1.74 | 2.48 | 1.85 | 0.01 | 0.14 | 0.16 | 2.30 | 1.23 | 2.17 | 0.12 | 0.00 | -0.06 | 1.549 | 0.613 | 59.00 | 10.4 |
| 9.6 | 1.74 | 2.52 | 1.73 | 0.01 | 0.16 | 0.18 | 2.27 | 1.15 | 2.12 | 0.06 | 0.07 | -0.02 | 1.536 | 0.602 | 58.53 | 10.2 |
| 9.7 | 1.83 | 2.69 | 1.89 | -0.01 | 0.13 | 0.10 | 2.32 | 1.17 | 2.27 | 0.08 | 0.10 | -0.12 | 1.582 | 0.607 | 59.68 | 10.7 |
| 9.8 | 1.83 | 2.78 | 2.05 | 0.04 | 0.16 | 0.15 | 2.12 | 1.16 | 2.16 | 0.03 | 0.09 | -0.06 | 1.594 | 0.569 | 56.49 | 10.2 |
| 9.9 | 1.88 | 2.84 | 1.90 | -0.01 | 0.17 | 0.19 | 2.19 | 1.28 | 2.23 | 0.12 | 0.14 | 0.02 | 1.600 | 0.594 | 59.57 | 10.6 |
| 10.0 | 2.00 | 2.88 | 2.08 | -0.02 | 0.04 | 0.07 | 2.21 | 1.24 | 2.00 | 0.15 | 0.16 | 0.03 | 1.623 | 0.561 | 56.81 | 10.3 |
| 10.1 | 1.98 | 3.07 | 2.25 | -0.07 | 0.10 | -0.01 | 2.30 | 1.33 | 2.34 | 0.03 | 0.17 | -0.03 | 1.669 | 0.596 | 61.06 | 11.3 |
| 10.2 | 2.17 | 3.16 | 2.31 | -0.05 | -0.03 | 0.06 | 2.28 | 1.65 | 2.34 | 0.09 | 0.21 | -0.22 | 1.708 | 0.612 | 63.30 | 11.8 |
| 10.3 | 2.14 | 3.07 | 1.97 | -0.11 | -0.11 | 0.32 | 2.35 | 1.50 | 2.47 | 0.05 | 0.20 | -0.15 | 1.671 | 0.630 | 65.77 | 12.0 |
| 10.4 | 2.19 | 3.36 | 2.37 | -0.02 | -0.17 | 0.35 | 2.85 | 1.68 | 2.96 | 0.00 | 0.31 | 0.03 | 1.771 | 0.705 | 74.29 | 14.0 |
| 10.5 | 2.19 | 3.61 | 2.10 | 0.02 | -0.35 | 0.18 | 2.94 | 1.85 | 3.02 | 0.13 | 0.07 | 0.17 | 1.779 | 0.731 | 77.84 | 14.7 |
| 10.6 | 1.65 | 3.53 | 1.79 | -0.24 | -0.18 | 0.16 | 2.45 | 1.86 | 2.39 | 0.00 | -0.09 | -0.06 | 1.666 | 0.670 | 72.02 | 12.8 |
| 10.7 | 1.73 | 4.01 | 1.74 | -0.07 | -0.05 | 0.26 | 2.67 | 2.36 | 2.78 | -0.03 | -0.08 | 0.12 | 1.746 | 0.745 | 80.82 | 14.8 |
| 10.8 | 1.65 | 3.60 | 1.73 | -0.15 | -0.08 | 0.11 | 2.70 | 3.09 | 2.71 | -0.01 | -0.08 | 0.07 | 1.731 | 0.818 | 89.53 | 15.3 |
| 10.9 | 1.63 | 3.45 | 1.58 | 0.12 | -0.03 | 0.09 | 2.76 | 4.03 | 2.83 | -0.05 | -0.06 | 0.39 | 1.750 | 0.917 | 101.28 | 16.8 |
| 11.0 | 1.51 | 2.68 | 1.39 | -0.13 | 0.12 | -0.06 | 2.80 | 4.17 | 2.85 | -0.03 | 0.04 | 0.41 | 1.677 | 0.976 | 108.80 | 17.4 |
| 11.1 | 1.24 | 1.87 | 1.32 | -0.18 | -0.10 | -0.25 | 2.69 | 3.59 | 2.50 | 0.05 | 0.00 | -0.23 | 1.543 | 0.949 | 106.76 | 16.2 |
| 11.2 | 1.10 | 1.60 | 1.08 | -0.15 | 0.03 | 0.21 | 2.59 | 3.54 | 2.60 | 0.05 | -0.03 | 0.04 | 1.488 | 0.977 | 110.95 | 16.7 |
| 11.3 | 1.43 | 1.56 | 1.37 | -0.15 | 0.02 | 0.04 | 2.87 | 3.64 | 2.67 | -0.09 | -0.07 | -0.26 | 1.556 | 0.983 | 112.53 | 16.9 |
| 11.4 | 1.13 | 1.15 | 1.19 | -0.04 | -0.05 | -0.11 | 2.57 | 3.01 | 2.42 | -0.15 | -0.04 | 0.12 | 1.425 | 0.935 | 108.05 | 15.6 |
| 11.5 | 0.95 | 1.42 | 1.20 | 0.00 | 0.12 | 0.10 | 2.47 | 2.68 | 2.55 | -0.10 | 0.01 | -0.14 | 1.417 | 0.905 | 105.45 | 15.0 |
| 11.6 | 0.99 | 1.39 | 1.30 | -0.04 | -0.06 | 0.21 | 2.52 | 2.61 | 2.43 | -0.14 | 0.09 | -0.08 | 1.420 | 0.888 | 104.36 | 14.6 |
| 11.7 | 0.85 | 1.59 | 1.11 | 0.01 | -0.01 | 0.06 | 2.30 | 2.67 | 2.40 | -0.06 | 0.07 | 0.10 | 1.399 | 0.879 | 104.19 | 14.4 |
| 11.8 | 0.72 | 1.24 | 0.66 | -0.03 | -0.08 | 0.13 | 2.38 | 2.53 | 2.66 | -0.13 | 0.05 | 0.05 | 1.331 | 0.947 | 113.22 | 16.1 |
| 11.9 | 0.88 | 1.59 | 0.95 | -0.07 | -0.09 | 0.11 | 2.05 | 2.49 | 2.20 | -0.11 | 0.01 | -0.02 | 1.354 | 0.831 | 100.18 | 13.3 |
| 12.0 | 1.02 | 1.77 | 1.03 | 0.15 | -0.10 | 0.13 | 2.08 | 2.69 | 2.23 | -0.18 | 0.00 | 0.08 | 1.402 | 0.832 | 101.23 | 13.4 |
| 12.1 | 1.20 | 1.39 | 0.88 | 0.09 | -0.10 | 0.04 | 2.12 | 2.73 | 2.36 | -0.03 | -0.14 | 0.12 | 1.383 | 0.870 | 106.67 | 14.1 |
| 12.2 | 1.21 | 1.61 | 1.00 | 0.13 | 0.00 | -0.04 | 2.21 | 3.21 | 2.04 | -0.03 | -0.08 | -0.06 | 1.425 | 0.872 | 107.79 | 14.1 |
| 12.3 | 1.05 | 1.19 | 1.29 | 0.09 | 0.16 | 0.08 | 1.98 | 3.05 | 1.99 | 0.05 | -0.01 | 0.08 | 1.377 | 0.849 | 105.88 | 13.5 |
| 12.4 | 0.82 | 0.55 | 1.13 | 0.16 | -0.14 | 0.17 | 2.06 | 2.99 | 2.30 | -0.07 | 0.08 | -0.02 | 1.308 | 0.937 | 117.75 | 15.7 |
| 12.5 | 1.21 | 0.43 | 0.93 | -0.04 | -0.05 | 0.06 | 2.03 | 2.75 | 2.48 | 0.04 | -0.07 | 0.09 | 1.308 | 0.924 | 117.08 | 15.5 |
| 12.6 | 1.23 | 0.48 | 1.04 | 0.06 | -0.09 | -0.05 | 2.21 | 2.55 | 2.46 | 0.03 | 0.01 | 0.16 | 1.321 | 0.911 | 116.28 | 15.2 |
| 12.7 | 1.08 | 0.42 | 0.85 | 0.01 | -0.16 | 0.04 | 2.60 | 2.47 | 2.79 | 0.04 | -0.08 | 0.13 | 1.326 | 0.988 | 127.12 | 17.2 |
| 12.8 | 0.44 | 0.12 | 0.26 | 0.04 | -0.09 | -0.23 | 2.50 | 2.38 | 2.58 | -0.12 | -0.09 | 0.04 | 1.178 | 1.055 | 136.92 | 19.7 |
| 12.9 | 0.40 | 0.29 | -0.07 | 0.05 | 0.12 | -0.03 | 2.20 | 2.03 | 2.14 | 0.02 | -0.14 | 0.02 | 1.081 | 0.982 | 128.41 | 18.4 |
| 13.0 | 0.52 | 0.27 | 0.30 | 0.08 | 0.08 | 0.08 | 2.00 | 1.97 | 1.78 | 0.03 | 0.05 | -0.06 | 1.076 | 0.892 | 117.47 | 15.8 |
| 13.1 | 0.46 | 0.37 | 0.55 | -0.01 | -0.08 | -0.06 | 1.88 | 1.78 | 1.88 | 0.04 | -0.09 | 0.02 | 1.086 | 0.850 | 112.81 | 14.4 |
| 13.2 | 0.47 | 0.31 | 0.35 | 0.03 | 0.12 | 0.03 | 1.64 | 1.52 | 1.54 | -0.01 | -0.08 | 0.00 | 0.997 | 0.786 | 105.21 | 13.5 |
| 13.3 | 0.60 | 0.45 | 0.54 | -0.05 | 0.12 | -0.05 | 1.66 | 1.55 | 1.47 | 0.04 | 0.00 | -0.02 | 1.043 | 0.749 | 100.95 | 12.0 |
| 13.4 | 0.64 | 0.45 | 0.51 | 0.02 | -0.03 | 0.11 | 1.64 | 1.48 | 1.50 | -0.03 | 0.04 | 0.01 | 1.041 | 0.741 | 100.66 | 11.8 |
| 13.5 | 0.68 | 0.55 | 0.60 | -0.03 | -0.05 | 0.01 | 1.94 | 1.40 | 1.54 | -0.03 | 0.11 | 0.05 | 1.084 | 0.751 | 102.77 | 11.6 |
| 13.6 | 0.84 | 0.72 | 0.69 | 0.05 | -0.06 | -0.02 | 1.75 | 1.36 | 1.53 | -0.04 | -0.08 | 0.00 | 1.110 | 0.695 | 95.85 | 10.1 |
| 13.7 | 0.29 | 0.64 | 0.64 | 0.00 | 0.02 | 0.03 | 1.83 | 1.35 | 1.42 | 0.01 | -0.08 | 0.01 | 1.034 | 0.740 | 102.81 | 11.7 |
| 13.8 | 0.48 | 0.74 | 0.72 | 0.08 | 0.03 | -0.02 | 1.88 | 1.39 | 1.62 | -0.05 | -0.01 | 0.02 | 1.095 | 0.743 | 103.91 | 11.4 |
| 13.9 | 0.42 | 0.80 | 0.80 | 0.05 | 0.00 | -0.03 | 1.63 | 1.30 | 1.54 | 0.05 | -0.05 | 0.04 | 1.074 | 0.694 | 97.75 | 10.3 |
| 14.0 | 0.49 | 0.87 | 0.76 | 0.06 | 0.01 | -0.09 | 1.62 | 1.37 | 1.55 | 0.06 | -0.06 | -0.04 | 1.091 | 0.694 | 98.47 | 10.2 |
| 14.1 | 0.33 | 0.79 | 0.50 | 0.01 | 0.05 | 0.02 | 1.55 | 1.47 | 1.64 | 0.03 | -0.04 | -0.04 | 1.045 | 0.744 | 106.28 | 11.9 |
| 14.2 | 0.36 | 0.79 | 0.46 | 0.00 | 0.13 | 0.03 | 1.45 | 1.40 | 1.53 | 0.04 | 0.02 | -0.03 | 1.023 | 0.714 | 102.71 | 11.4 |
| 14.3 | 0.38 | 0.87 | 0.58 | 0.00 | -0.03 | 0.02 | 1.32 | 1.38 | 1.40 | 0.03 | 0.00 | -0.02 | 1.026 | 0.665 | 96.38 | 10.0 |
| 14.5 | 0.49 | 0.72 | 0.46 | 0.03 | 0.07 | 0.04 | 1.22 | 1.33 | 1.20 | 0.01 | 0.03 | 0.02 | 0.981 | 0.637 | 93.64 | 9.6 |
| 15.0 | 0.70 | 0.77 | 0.74 | 0.00 | 0.03 | 0.04 | 1.12 | 1.19 | 1.07 | -0.02 | 0.03 | 0.07 | 1.020 | 0.551 | 83.83 | 7.0 |
| 15.5 | 0.87 | 0.85 | 0.91 | 0.08 | -0.01 | -0.03 | 1.01 | 1.17 | 1.14 | 0.00 | 0.01 | 0.01 | 1.070 | 0.517 | 81.29 | 6.0 |
| 16.0 | 1.08 | 0.86 | 1.12 | 0.05 | -0.02 | 0.01 | 1.04 | 0.99 | 1.14 | 0.01 | 0.03 | -0.01 | 1.116 | 0.473 | 76.68 | 5.1 |
| 16.5 | 1.00 | 1.02 | 0.98 | -0.01 | 0.02 | 0.02 | 1.10 | 1.08 | 1.13 | 0.03 | 0.00 | -0.01 | 1.116 | 0.493 | 82.45 | 5.4 |
| 17.0 | 1.05 | 0.99 | 0.97 | 0.01 | -0.01 | 0.00 | 1.16 | 0.99 | 1.22 | 0.02 | 0.04 | 0.02 | 1.120 | 0.501 | 86.40 | 5.6 |
| 17.5 | 1.07 | 1.16 | 1.01 | 0.01 | -0.02 | -0.06 | 1.21 | 0.99 | 1.28 | 0.03 | 0.00 | -0.03 | 1.155 | 0.504 | 89.34 | 5.7 |
| 18.0 | 0.96 | 1.13 | 0.91 | -0.01 | -0.02 | -0.01 | 1.26 | 1.09 | 1.23 | 0.04 | 0.01 | -0.05 | 1.132 | 0.528 | 96.41 | 6.2 |
| 18.5 | 0.82 | 1.08 | 0.82 | -0.01 | -0.02 | 0.07 | 1.19 | 1.05 | 1.17 | -0.01 | 0.04 | -0.04 | 1.087 | 0.523 | 98.15 | 6.2 |
| 19.0 | 0.85 | 1.18 | 0.86 | -0.01 | 0.00 | 0.01 | 1.07 | 1.05 | 1.03 | -0.01 | 0.01 | -0.01 | 1.094 | 0.481 | 92.63 | 5.3 |
| 19.5 | 0.97 | 1.15 | 1.03 | 0.01 | -0.03 | 0.03 | 1.04 | 1.12 | 1.03 | 0.04 | 0.01 | -0.01 | 1.128 | 0.471 | 93.11 | 5.0 |
| 20.0 | 0.98 | 1.07 | 1.02 | 0.01 | -0.02 | 0.03 | 0.99 | 1.17 | 1.04 | 0.03 | -0.01 | 0.03 | 1.118 | 0.476 | 96.56 | 5.1 |
| 20.5 | 1.27 | 1.25 | 1.28 | -0.03 | -0.02 | 0.02 | 1.06 | 0.95 | 1.05 | 0.04 | -0.01 | 0.02 | 1.203 | 0.424 | 88.09 | 4.4 |
| 21.0 | 1.30 | 1.50 | 1.45 | -0.01 | -0.04 | -0.02 | 1.46 | 1.24 | 1.53 | 0.03 | -0.03 | -0.04 | 1.306 | 0.539 | 114.72 | 6.9 |
| 21.5 | 1.15 | 1.31 | 1.01 | -0.13 | -0.04 | 0.03 | 1.73 | 1.73 | 1.66 | 0.00 | -0.08 | -0.02 | 1.269 | 0.673 | 146.65 | 9.5 |
| 22.0 | 0.83 | 1.07 | 0.75 | -0.04 | 0.01 | 0.07 | 1.56 | 1.72 | 1.62 | -0.01 | -0.10 | 0.07 | 1.171 | 0.697 | 155.50 | 10.0 |
| 22.5 | 0.79 | 0.87 | 0.60 | -0.02 | 0.06 | 0.03 | 1.45 | 1.67 | 1.58 | 0.00 | -0.04 | 0.04 | 1.116 | 0.701 | 159.90 | 10.2 |
| 23.0 | 0.58 | 0.60 | 0.61 | -0.01 | 0.06 | 0.08 | 1.53 | 1.57 | 1.50 | 0.01 | 0.03 | 0.02 | 1.059 | 0.723 | 168.63 | 11.1 |
| 23.5 | 0.76 | 0.78 | 0.77 | -0.01 | -0.01 | 0.05 | 1.65 | 1.58 | 1.65 | -0.02 | 0.06 | 0.00 | 1.134 | 0.717 | 170.76 | 10.5 |
| 24.0 | 0.37 | 0.79 | 0.31 | -0.04 | 0.06 | 0.04 | 1.74 | 1.89 | 1.80 | -0.06 | -0.01 | 0.06 | 1.087 | 0.833 | 202.72 | 14.2 |
| 24.5 | 0.05 | 0.16 | 0.01 | 0.01 | 0.03 | -0.05 | 1.65 | 2.10 | 1.69 | 0.01 | 0.00 | 0.10 | 0.972 | 0.933 | 231.61 | 18.4 |
| 25.0 | 0.01 | -0.19 | -0.23 | -0.07 | 0.02 | -0.15 | 1.60 | 1.91 | 1.81 | -0.07 | 0.21 | -0.07 | 0.906 | 0.978 | 247.74 | 21.2 |

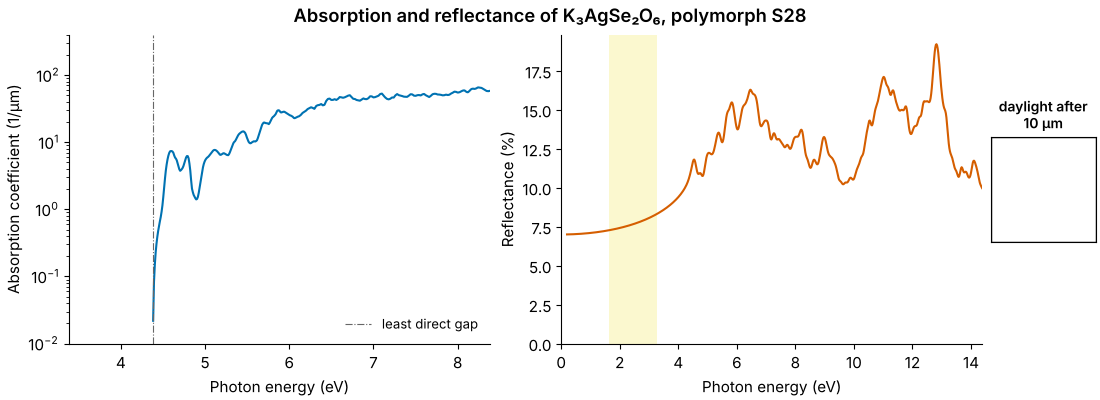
The absorption coefficient of the mean permittivity (left), and the reflectance face on as a mean over polarisations, smoothed by 0.05 eV (middle), moved up by 1.11 eV to HSE06's gap. Yellow marks the visible range. The square is the colour of daylight after 10 µm of the crystal, with no loss to reflection.

Daylight that has passed 10 µm of the crystal has the CIELAB coordinates L* 100, a* 0, b* 0, which is colourless. With no shift it has L* 100, a* 0, b* 0, which is colourless. Daylight and the eye are the CIE's standards, D65 and the observer of 1931. Excitons, which are left out, absorb below the gap, and so could colour it.

These are the most prominent peaks of the mean ε₂ between bands below 14 eV, after smoothing by 0.1 eV. The shares are those of the transitions within 0.25 eV of each, by the shells on which they start and end.

| Energy (eV) | ε₂ | Largest shares |
| --- | --- | --- |
| 4.66 | 0.41 | Ag d → O p 18%, O p → O p 15% and Ag d → Ag s 9% |
| 6.60 | 2.70 | O p → O p 23%, O p → Se p 13% and Ag d → O p 11% |
| 11.00 | 3.11 | O p → O p 17%, O p → K d 15% and O p → Se p 10% |

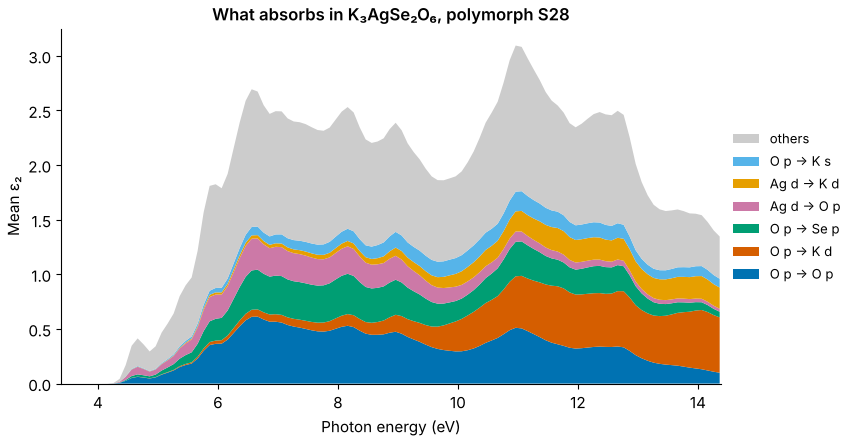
The mean ε₂, moved up by 1.11 eV to HSE06's gap, smoothed by 0.1 eV and split by the shells on which its transitions start and end. The shares are those at the coarser mesh's points, by the states' weights in the atoms' spheres.

#### Energy loss and films

A fast electron loses energy in proportion to −Im(1/ε), which peaks at a plasmon, where ε₁ passes through zero. A peak at which ε₁ stays far from zero comes from transitions between bands, and the main plasmon can lie above the range shown. Local fields, which are left out, move such peaks, and transitions above 30 eV count here only by their static part.

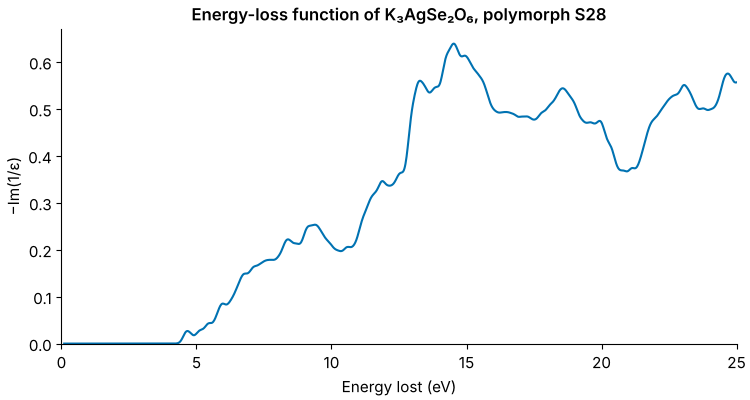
The loss function of the mean permittivity, as fast electrons would see it at small angles, moved up by 1.11 eV to HSE06's gap, smoothed by 0.1 eV.

| Peak (eV) | −Im(1/ε) | ε₁ there | ε₂ there |
| --- | --- | --- | --- |
| 14.52 | 0.64 | 0.59 | 1.21 |
| 18.56 | 0.54 | 0.90 | 1.11 |

A free-standing film of thickness d passes the share |(1 − r²) e^(iδ) / (1 − r² e^(2iδ))|² of the light, with r = (√ε − 1)/(√ε + 1) and δ = 2π √ε d/λ. The table gives it in %, for the mean permittivity.

| Wavelength (nm) | 50 nm | 200 nm | 1000 nm |
| --- | --- | --- | --- |
| 193 | 11.8 | 0.0 | 0.0 |
| 248 | 66.2 | 25.0 | 0.4 |
| 355 | 70.9 | 98.6 | 78.6 |
| 405 | 72.8 | 86.0 | 94.6 |
| 486 | 76.9 | 73.7 | 82.0 |
| 589 | 81.6 | 90.1 | 99.2 |
| 656 | 84.1 | 98.6 | 80.2 |
| 1064 | 92.7 | 79.2 | 85.8 |
| 1550 | 96.3 | 75.9 | 87.9 |
| 2500 | 98.5 | 84.1 | 78.2 |

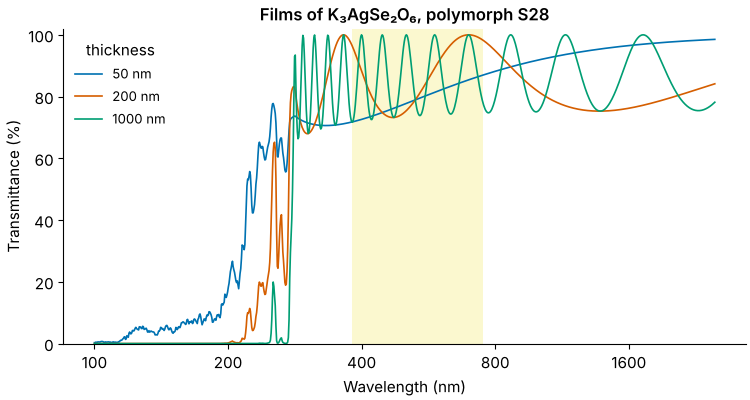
The transmittance of free-standing films of fine grains, with their interference fringes, moved up by 1.11 eV to HSE06's gap. Yellow marks the visible range.

#### Refractive index

Under the gap the principal indices are the roots of the tensor's eigenvalues, and the birefringence is the greatest less the least. The lattice's part, which lowers the index in the infrared, is left out.

| Wavelength (nm) | Least | Middle | Greatest | Mean | Birefringence |
| --- | --- | --- | --- | --- | --- |
| 355 | 1.758 | 1.853 | 1.872 | 1.828 | 0.114 |
| 405 | 1.728 | 1.822 | 1.839 | 1.796 | 0.110 |
| 486 | 1.703 | 1.795 | 1.809 | 1.769 | 0.106 |
| 589 | 1.687 | 1.778 | 1.791 | 1.752 | 0.103 |
| 656 | 1.681 | 1.771 | 1.783 | 1.745 | 0.102 |
| 1064 | 1.667 | 1.754 | 1.766 | 1.729 | 0.099 |
| 1550 | 1.662 | 1.749 | 1.760 | 1.724 | 0.098 |
| 2500 | 1.660 | 1.746 | 1.757 | 1.721 | 0.097 |
| 5000 | 1.659 | 1.745 | 1.756 | 1.720 | 0.097 |

The Abbe number is (n₅₈₉ − 1)/(n₄₈₆ − n₆₅₆) = 0.7518/0.02418 = 31. Infrared phonons and excitons, which are missing, would both lower it.

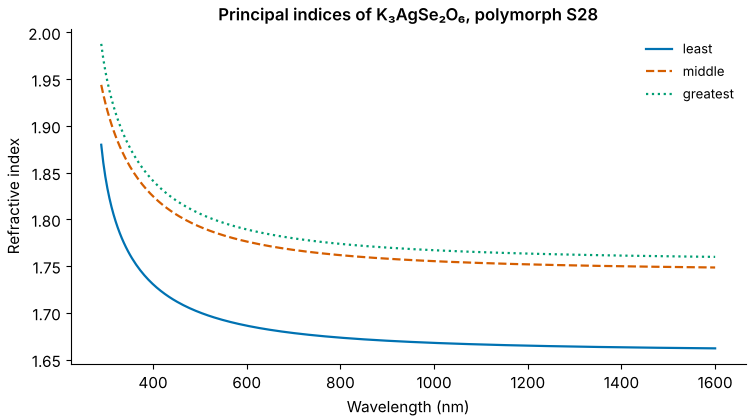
The three principal refractive indices where the crystal doesn't absorb by direct transitions, moved up by 1.11 eV to HSE06's gap. The lattice's part is left out.

Up to 3.29 eV the mean permittivity fits Sellmeier's form n² = 1.9191 + 1.0390 λ²/(λ² − 0.03397), with λ in µm, and misses by 1.8e-04 as a root mean square. From it come the group index, n − λ dn/dλ, and the dispersion of the group velocity, λ³/(2πc²) d²n/dλ². The lattice's part, which turns the dispersion negative in the infrared, is left out.

| Wavelength (nm) | Index | Group index | Dispersion (fs²/mm) |
| --- | --- | --- | --- |
| 405 | 1.797 | 1.988 | 538 |
| 486 | 1.770 | 1.885 | 357 |
| 589 | 1.752 | 1.824 | 253 |
| 656 | 1.746 | 1.801 | 213 |
| 1064 | 1.729 | 1.748 | 112 |
| 1550 | 1.724 | 1.733 | 73 |
| 2500 | 1.722 | 1.725 | 44 |

#### Excitons

The gap is indirect, so this is the exciton between the two band edges, and not the one that light makes directly. The band structure's run gave the edges' curvatures along x, y and z, as inverse masses in units of the free electron's: 0.136, 0.378, 0.042 for holes and 0.619, 0.693, 0.063 for electrons. Their means are 0.185 and 0.458, so the reduced mass is μ = 1/(0.185 + 0.458) = 1.554. With the electronic permittivity ε = 2.96, the hydrogen model binds an exciton by 13.606 eV × μ/ε² = 2416 meV, at a radius of 0.529 Å × ε/μ = 1.0 Å. That radius is under 8 Å, the least at which the model is trusted here, so the number only says that the exciton is tightly bound.

#### Error bars

Each value was found again from the coarser mesh's spectrum, and with the gap raised by its own error bar. Its error bar is the root of the sum of the two changes' squares. That covers the sampling of the Brillouin zone alone. The last column has each value with r²SCAN+rVV10's own gap, and so shows how much it hangs on the functional. Neither covers excitons, local fields or the lattice's motion.

|  | Finer mesh | Coarser mesh | Gap raised by its error bar | ± | With no shift |
| --- | --- | --- | --- | --- | --- |
| Mean electronic permittivity after the shift | 2.958 | 2.968 | 2.958 | 0.010 | 3.210 |
| Least principal permittivity | 2.750 | 2.759 | 2.750 | 0.009 | 2.967 |
| Greatest principal permittivity | 3.081 | 3.093 | 3.081 | 0.012 | 3.356 |
| Mean index at 589 nm | 1.7518 | 1.7548 | 1.7518 | 0.0029 | 1.8458 |
| Birefringence at 589 nm without local fields | 0.1032 | 0.1039 | 0.1032 | 0.0007 | 0.1177 |
| Abbe number | 31.1 | 31.2 | 31.1 | 0.1 | 18.6 |
| Energy at which absorption first reaches 1 per µm (eV) | 4.487 | 4.479 | 4.488 | 0.009 | 3.389 |
| Absorption 0.5 eV above the least direct gap (1/µm) | 1.47 | 1.43 | 1.47 | 0.04 | 1.12 |
| Absorption 1 eV above the least direct gap (1/µm) | 12.06 | 11.30 | 12.06 | 0.76 | 9.52 |
| Reflectance at 589 nm (%) | 7.47 | 7.51 | 7.47 | 0.04 | 8.84 |

The error bar of HSE06's gaps is the 0.0008 eV between its two meshes, and covers the mesh alone.

#### Limits

The shift rests on HSE06. Another hybrid can give another gap, which the error bars don't cover.

The exciton's radius is too small for the hydrogen model, so its binding is only a rough size.

Local fields differ between the axes, so they can change the birefringence by far more than its error bar here. A self-consistent response to a field includes them, and this spectrum doesn't.



Further known sources of error: the limited number of empty bands.

## Carrier masses of K3AgSe2O6 (S28)

The bands are VASP's, in r²SCAN, with a Hubbard U where the polymorph has one.

The values are those of state S28, which stands for the polymorph.

### The bands

The cell, in Å, is the one relaxed in r²SCAN+rVV10, with 36 atoms. Tensors below are in its Cartesian frame, directions in square brackets are the nearest short multiples of its vectors, within 8°, and k-points are fractions of its reciprocal vectors.

```
    6.0455     0.0018     0.0151
   -0.0926     6.8325    -0.0034
   -2.7275    -0.5122    15.4312
```

The density was found in r²SCAN without spin–orbit coupling, in VASP, with plane waves to 500 eV on a 5×4×2 mesh. rVV10, which serves the forces, is left out.

VASP printed these iterations, with the energy, its change and the residuals:

```
       N       E                     dE             d eps       ncg     rms          rms(c)
DAV:   1    -0.376613353126E+03   -0.37661E+03   -0.62435E+00 11240   0.191E+01    0.255E+00
DAV:   2    -0.376546515953E+03    0.66837E-01   -0.14986E+00 11650   0.823E+00    0.177E+00
DAV:   3    -0.376496267389E+03    0.50249E-01   -0.22420E-01 13720   0.302E+00    0.984E-01
DAV:   4    -0.376465308023E+03    0.30959E-01   -0.64783E-02 12950   0.205E+00    0.407E-01
DAV:   5    -0.376448753715E+03    0.16554E-01   -0.29020E-02 13130   0.154E+00    0.282E-01
DAV:   6    -0.376447615743E+03    0.11380E-02   -0.24075E-02 12840   0.719E-01    0.229E-01
DAV:   7    -0.376445771440E+03    0.18443E-02   -0.36534E-03 11290   0.385E-01    0.977E-02
DAV:   8    -0.376445294378E+03    0.47706E-03   -0.32248E-03 11710   0.322E-01    0.919E-02
DAV:   9    -0.376445260169E+03    0.34209E-04   -0.15139E-03 12050   0.203E-01    0.414E-02
DAV:  10    -0.376445271984E+03   -0.11815E-04   -0.20011E-04  8450   0.670E-02    0.242E-02
DAV:  11    -0.376445270741E+03    0.12429E-05   -0.23788E-05  5500   0.448E-02
   1 F= -.37644527E+03 E0= -.37644527E+03  d E =-.420935E-38
```

Transport needs the bands' slopes within a few kT of each edge, which a uniform mesh smooths over where a valley is narrow. So the levels were found on an 8×6×4 mesh. No band bends sharply enough near an edge to need a finer spacing there. The mesh has 100 distinct k-points. 16 valence and 4 conduction bands come within 1.2 eV of the edges, and BoltzTraP2 fitted each by a Fourier series that reaches 114 Å in real space. The density, the levels and the fit took 1126 s on 60 CPUs (AMD EPYC).

These are the levels in eV that VASP returned at those k-points, beginning with the nearest to either edge. V1 is the highest valence level and C1 the lowest conduction level.

| k | V3 | V2 | V1 | C1 | C2 | C3 |
| --- | --- | --- | --- | --- | --- | --- |
| (0, 0.5, 0) | 1.7209 | 1.9352 | 2.1039 | 5.4095 | 6.2756 | 6.6161 |
| (0, 0.5, 0.5) | 1.7416 | 1.9324 | 2.1065 | 5.4133 | 6.2525 | 6.6312 |
| (0, 0.5, 0.25) | 1.7325 | 1.9338 | 2.1052 | 5.4114 | 6.2640 | 6.6230 |
| (0.125, 0.5, 0.5) | 1.7296 | 1.9075 | 2.0992 | 5.4509 | 6.2013 | 6.5069 |
| (0.125, 0.5, 0.25) | 1.7231 | 1.9072 | 2.0986 | 5.4503 | 6.2049 | 6.5076 |
| (0.125, 0.5, −0.25) | 1.7184 | 1.9089 | 2.0976 | 5.4486 | 6.2102 | 6.5079 |
| (0.125, 0.5, 0) | 1.7082 | 1.9086 | 2.0969 | 5.4480 | 6.2136 | 6.5095 |
| (0.25, −0.333, 0.5) | 1.6707 | 1.8454 | 2.0901 | 5.5748 | 6.0912 | 6.4669 |
| (0.25, −0.333, −0.25) | 1.6600 | 1.8462 | 2.0891 | 5.5738 | 6.0941 | 6.4753 |
| (0.25, 0.5, 0.5) | 1.7040 | 1.8498 | 2.0886 | 5.5478 | 6.0688 | 6.3858 |
| (0.25, 0.5, 0.25) | 1.7007 | 1.8479 | 2.0881 | 5.5484 | 6.0679 | 6.3861 |
| (0.25, −0.333, 0.25) | 1.6763 | 1.8445 | 2.0878 | 5.5748 | 6.0861 | 6.4719 |
| (0.25, 0.5, −0.25) | 1.6936 | 1.8492 | 2.0870 | 5.5461 | 6.0701 | 6.3943 |
| (0.25, −0.333, 0) | 1.6678 | 1.8452 | 2.0868 | 5.5737 | 6.0891 | 6.4799 |
| (0.25, 0.5, 0) | 1.6841 | 1.8474 | 2.0864 | 5.5467 | 6.0692 | 6.3945 |
| (0.375, −0.333, 0.5) | 1.6552 | 1.8024 | 2.0840 | 5.6310 | 5.9925 | 6.3566 |
| (0.375, −0.333, −0.25) | 1.6505 | 1.8030 | 2.0827 | 5.6295 | 5.9933 | 6.3696 |
| (0.125, −0.333, 0.5) | 1.6913 | 1.9260 | 2.0826 | 5.5051 | 6.2099 | 6.6027 |
| (0.125, −0.333, −0.25) | 1.6803 | 1.9270 | 2.0820 | 5.5032 | 6.2185 | 6.6027 |
| (0.375, −0.333, 0.25) | 1.6618 | 1.8008 | 2.0818 | 5.6302 | 5.9896 | 6.3516 |
| (0.375, 0.5, 0.5) | 1.6669 | 1.8237 | 2.0815 | 5.6595 | 5.9487 | 6.2973 |
| (0.375, 0.5, 0.25) | 1.6665 | 1.8222 | 2.0808 | 5.6605 | 5.9489 | 6.2907 |
| (0.375, −0.333, 0) | 1.6578 | 1.8014 | 2.0806 | 5.6287 | 5.9906 | 6.3638 |
| (0.125, −0.333, 0.25) | 1.6911 | 1.9265 | 2.0804 | 5.5048 | 6.2066 | 6.6039 |
| (0.375, 0.5, −0.25) | 1.6627 | 1.8224 | 2.0800 | 5.6589 | 5.9482 | 6.3005 |
| (0.125, −0.333, 0) | 1.6790 | 1.9275 | 2.0797 | 5.5030 | 6.2150 | 6.6044 |
| (0.375, 0.5, 0) | 1.6616 | 1.8208 | 2.0793 | 5.6599 | 5.9485 | 6.2937 |
| (0.5, 0.5, 0.5) | 1.6466 | 1.8267 | 2.0785 | 5.7159 | 5.9008 | 6.2585 |
| (0.25, −0.167, 0.5) | 1.6446 | 1.8314 | 2.0774 | 5.5920 | 6.1991 | 6.4705 |
| (0.5, 0.5, 0.25) | 1.6451 | 1.8257 | 2.0774 | 5.7164 | 5.9012 | 6.2534 |
| (0, 0.333, 0.5) | 1.7064 | 1.9568 | 2.0771 | 5.4715 | 6.2831 | 6.6088 |
| (0, 0.333, 0.25) | 1.6972 | 1.9572 | 2.0769 | 5.4693 | 6.2936 | 6.5950 |
| (0.25, −0.167, −0.25) | 1.6404 | 1.8335 | 2.0765 | 5.5901 | 6.1983 | 6.4845 |
| (0.5, 0.5, 0) | 1.6435 | 1.8247 | 2.0763 | 5.7169 | 5.9016 | 6.2484 |
| (0.125, 0.333, 0.25) | 1.6922 | 1.9204 | 2.0756 | 5.4938 | 6.2571 | 6.4200 |
| (0.125, 0.333, 0.5) | 1.7001 | 1.9214 | 2.0752 | 5.4951 | 6.2548 | 6.4224 |
| (0.25, −0.167, 0.25) | 1.6485 | 1.8327 | 2.0750 | 5.5919 | 6.1969 | 6.4741 |
| (0, 0.333, −0.25) | 1.7007 | 1.9583 | 2.0747 | 5.4698 | 6.2835 | 6.6013 |
| (0, 0.333, 0) | 1.6889 | 1.9588 | 2.0745 | 5.4676 | 6.2939 | 6.5885 |
| (0.25, −0.167, 0) | 1.6449 | 1.8348 | 2.0741 | 5.5901 | 6.1961 | 6.4884 |
| (0.125, 0.333, 0) | 1.6767 | 1.9209 | 2.0736 | 5.4913 | 6.2546 | 6.4249 |
| (0.125, 0.333, −0.25) | 1.6908 | 1.9219 | 2.0732 | 5.4924 | 6.2525 | 6.4273 |
| (0.5, 0.333, 0.5) | 1.6291 | 1.8281 | 2.0674 | 5.6458 | 5.9447 | 6.3108 |
| (0.5, 0.333, 0.25) | 1.6272 | 1.8283 | 2.0665 | 5.6439 | 5.9456 | 6.3159 |
| (0.125, −0.167, 0.5) | 1.6408 | 1.9195 | 2.0660 | 5.6101 | 6.2633 | 6.5993 |
| (0.125, 0, 0.5) | 1.6332 | 1.8985 | 2.0659 | 5.6477 | 6.3269 | 6.4920 |
| (0.125, −0.167, −0.25) | 1.6321 | 1.9203 | 2.0658 | 5.6076 | 6.2637 | 6.6062 |
| (0.125, 0, −0.25) | 1.6289 | 1.8992 | 2.0656 | 5.6456 | 6.3261 | 6.5077 |
| (0.5, 0.333, −0.25) | 1.6310 | 1.8279 | 2.0652 | 5.6455 | 5.9417 | 6.2997 |
| (0.375, −0.167, 0.5) | 1.6375 | 1.7993 | 2.0651 | 5.5419 | 6.1229 | 6.4439 |
| (0.25, 0.333, 0.25) | 1.6739 | 1.8667 | 2.0647 | 5.5600 | 6.0731 | 6.3696 |
| (0.25, 0.333, 0.5) | 1.6793 | 1.8680 | 2.0644 | 5.5601 | 6.0747 | 6.3735 |
| (0.125, 0, 0.25) | 1.6311 | 1.9014 | 2.0643 | 5.6472 | 6.3275 | 6.5008 |
| (0.5, 0.333, 0) | 1.6292 | 1.8280 | 2.0643 | 5.6437 | 5.9427 | 6.3047 |
| (0.125, 0, 0) | 1.6262 | 1.9022 | 2.0640 | 5.6451 | 6.3268 | 6.5189 |
| (0.125, −0.167, 0.25) | 1.6448 | 1.9207 | 2.0640 | 5.6098 | 6.2605 | 6.6092 |
| (0.125, −0.167, 0) | 1.6373 | 1.9216 | 2.0638 | 5.6073 | 6.2609 | 6.6188 |
| (0.375, −0.167, −0.25) | 1.6345 | 1.8020 | 2.0635 | 5.5400 | 6.1227 | 6.4549 |
| (0.25, 0.333, 0) | 1.6606 | 1.8653 | 2.0629 | 5.5579 | 6.0704 | 6.3707 |
| (0.25, 0, 0.5) | 1.6340 | 1.8332 | 2.0628 | 5.5776 | 6.2354 | 6.4215 |
| (0.375, −0.167, 0.25) | 1.6403 | 1.8000 | 2.0628 | 5.5417 | 6.1211 | 6.4372 |
| (0.25, 0.333, −0.25) | 1.6728 | 1.8665 | 2.0625 | 5.5580 | 6.0720 | 6.3748 |
| (0.5, 0, 0.5) | 1.5846 | 1.8452 | 2.0270 | 5.4536 | 6.1128 | 6.4972 |
| (0.5, 0, 0.25) | 1.5836 | 1.8472 | 2.0249 | 5.4538 | 6.1092 | 6.5045 |
| (0.5, 0, 0) | 1.5826 | 1.8492 | 2.0229 | 5.4540 | 6.1058 | 6.5125 |
| (0.25, 0, −0.25) | 1.6315 | 1.8351 | 2.0619 | 5.5768 | 6.2378 | 6.4326 |
| (0.375, −0.167, 0) | 1.6374 | 1.8028 | 2.0612 | 5.5399 | 6.1210 | 6.4465 |
| (0.25, 0, 0.25) | 1.6310 | 1.8370 | 2.0610 | 5.5779 | 6.2299 | 6.4421 |
| (0.25, 0, 0) | 1.6284 | 1.8389 | 2.0600 | 5.5771 | 6.2323 | 6.4567 |
| (0.375, 0.333, 0.5) | 1.6414 | 1.8475 | 2.0574 | 5.6236 | 5.9544 | 6.3336 |
| (0, 0, 0.5) | 1.6494 | 1.9396 | 2.0573 | 5.6720 | 6.3328 | 6.6236 |
| (0.375, 0.333, 0.25) | 1.6383 | 1.8474 | 2.0573 | 5.6233 | 5.9535 | 6.3310 |
| (0, 0, 0.25) | 1.6463 | 1.9411 | 2.0566 | 5.6700 | 6.3338 | 6.6316 |
| (0.125, 0.167, 0.5) | 1.6407 | 1.9239 | 2.0558 | 5.5884 | 6.3181 | 6.4248 |
| (0, 0, 0) | 1.6426 | 1.9427 | 2.0557 | 5.6681 | 6.3347 | 6.6415 |
| (0.125, 0.167, −0.25) | 1.6359 | 1.9229 | 2.0555 | 5.5865 | 6.3187 | 6.4292 |
| (0.375, 0.333, −0.25) | 1.6395 | 1.8468 | 2.0553 | 5.6231 | 5.9514 | 6.3249 |
| (0.125, 0.167, 0.25) | 1.6346 | 1.9249 | 2.0551 | 5.5870 | 6.3148 | 6.4220 |
| (0.375, 0.333, 0) | 1.6356 | 1.8466 | 2.0551 | 5.6228 | 5.9504 | 6.3226 |
| (0.125, 0.167, 0) | 1.6237 | 1.9239 | 2.0548 | 5.5851 | 6.3157 | 6.4255 |
| (0.25, 0.167, 0.5) | 1.6322 | 1.8673 | 2.0504 | 5.5716 | 6.1252 | 6.4291 |
| (0.25, 0.167, −0.25) | 1.6297 | 1.8664 | 2.0496 | 5.5711 | 6.1278 | 6.4241 |
| (0.25, 0.167, 0.25) | 1.6283 | 1.8691 | 2.0495 | 5.5710 | 6.1196 | 6.4335 |
| (0.25, 0.167, 0) | 1.6245 | 1.8683 | 2.0486 | 5.5705 | 6.1220 | 6.4281 |
| (0, 0.167, 0.5) | 1.6492 | 1.9686 | 2.0458 | 5.5994 | 6.3290 | 6.5992 |
| (0, 0.167, 0.25) | 1.6423 | 1.9692 | 2.0455 | 5.5968 | 6.3301 | 6.5846 |
| (0, 0.167, −0.25) | 1.6492 | 1.9689 | 2.0446 | 5.5978 | 6.3261 | 6.6027 |
| (0, 0.167, 0) | 1.6411 | 1.9696 | 2.0445 | 5.5954 | 6.3273 | 6.5883 |
| (0.5, 0.167, 0.5) | 1.5980 | 1.8372 | 2.0419 | 5.5121 | 6.0611 | 6.4214 |
| (0.375, 0, 0.5) | 1.6089 | 1.8270 | 2.0417 | 5.4923 | 6.1425 | 6.4357 |
| (0.5, 0.167, 0.25) | 1.5983 | 1.8387 | 2.0402 | 5.5101 | 6.0592 | 6.4276 |
| (0.375, 0, −0.25) | 1.6067 | 1.8298 | 2.0400 | 5.4924 | 6.1419 | 6.4501 |
| (0.375, 0, 0.25) | 1.6085 | 1.8293 | 2.0398 | 5.4925 | 6.1365 | 6.4609 |
| (0.5, 0.167, −0.25) | 1.5999 | 1.8384 | 2.0398 | 5.5126 | 6.0577 | 6.4133 |
| (0.375, 0, 0) | 1.6063 | 1.8321 | 2.0382 | 5.4927 | 6.1361 | 6.4802 |
| (0.5, 0.167, 0) | 1.6002 | 1.8399 | 2.0381 | 5.5105 | 6.0559 | 6.4190 |
| (0.375, 0.167, 0.5) | 1.6018 | 1.8546 | 2.0355 | 5.5333 | 6.0431 | 6.4096 |
| (0.375, 0.167, 0.25) | 1.6004 | 1.8562 | 2.0343 | 5.5321 | 6.0378 | 6.4223 |
| (0.375, 0.167, −0.25) | 1.6003 | 1.8555 | 2.0339 | 5.5343 | 6.0416 | 6.4018 |
| (0.375, 0.167, 0) | 1.5986 | 1.8571 | 2.0326 | 5.5331 | 6.0362 | 6.4140 |

BoltzTraP2 returned 2.1064 eV for the valence band's top and 5.4096 eV for the conduction band's bottom. Their difference is a gap of 3.303 eV, against 3.269 eV in the run that relaxed the cell, which had rVV10 and other settings. A semilocal gap is too narrow, and a hybrid functional widens it by mixing in exact exchange. In separate runs in our DFT code, the dielectric-dependent hybrid of r²SCAN made this state's gap 2.821 eV wider than r²SCAN did, so for transport the two sides were moved that much further apart. That matters only for carriers that heat excites across it, and leaves the masses as they are.

A series can swing between its points, so 28 further k-points beside the edges were calculated and kept out of the fit:

| k | V1 calculated | V1 fitted | C1 calculated | C1 fitted |
| --- | --- | --- | --- | --- |
| (0.009, 0.495, 0.011) | 2.1038 | 2.1038 | 5.4098 | 5.4098 |
| (0.006, −0.474, −0.028) | 2.1031 | 2.1030 | 5.4112 | 5.4112 |
| (−0.024, −0.484, 0.071) | 2.1033 | 2.1032 | 5.4116 | 5.4116 |
| (−0.044, −0.432, −0.057) | 2.0979 | 2.0973 | 5.4241 | 5.4240 |
| (0.009, 0.495, 0.261) | 2.1053 | 2.1053 | 5.4118 | 5.4118 |
| (0.006, −0.474, 0.222) | 2.1039 | 2.1038 | 5.4128 | 5.4128 |
| (−0.024, −0.484, 0.321) | 2.1048 | 2.1048 | 5.4140 | 5.4140 |
| (−0.044, −0.432, 0.193) | 2.0976 | 2.0970 | 5.4249 | 5.4248 |
| (0.009, 0.495, −0.489) | 2.1064 | 2.1064 | 5.4135 | 5.4135 |
| (0.006, −0.474, 0.472) | 2.1056 | 2.1055 | 5.4149 | 5.4149 |
| (−0.024, −0.484, −0.429) | 2.1057 | 2.1057 | 5.4151 | 5.4151 |
| (−0.044, −0.432, 0.443) | 2.0996 | 2.0991 | 5.4275 | 5.4274 |
| (0.134, 0.495, 0.011) | 2.0960 | 2.0960 | 5.4534 | 5.4534 |
| (0.131, −0.474, −0.028) | 2.0963 | 2.0963 | 5.4538 | 5.4539 |
| (0.101, −0.484, 0.071) | 2.0992 | 2.0991 | 5.4364 | 5.4364 |
| (0.081, −0.432, −0.057) | 2.0964 | 2.0960 | 5.4368 | 5.4367 |
| (0.134, 0.495, 0.261) | 2.0977 | 2.0978 | 5.4557 | 5.4557 |
| (0.131, −0.474, 0.222) | 2.0976 | 2.0976 | 5.4559 | 5.4559 |
| (0.101, −0.484, 0.321) | 2.1009 | 2.1009 | 5.4388 | 5.4388 |
| (0.081, −0.432, 0.193) | 2.0969 | 2.0965 | 5.4385 | 5.4384 |
| (0.134, 0.495, −0.489) | 2.0982 | 2.0982 | 5.4560 | 5.4561 |
| (0.131, −0.474, 0.472) | 2.0988 | 2.0987 | 5.4567 | 5.4568 |
| (0.101, −0.484, −0.429) | 2.1011 | 2.1010 | 5.4385 | 5.4385 |
| (0.081, −0.432, 0.443) | 2.0988 | 2.0983 | 5.4401 | 5.4400 |
| (0.134, 0.495, −0.239) | 2.0965 | 2.0965 | 5.4537 | 5.4537 |
| (0.131, −0.474, −0.278) | 2.0976 | 2.0975 | 5.4546 | 5.4547 |
| (0.101, −0.484, −0.179) | 2.0994 | 2.0993 | 5.4361 | 5.4361 |
| (0.081, −0.432, −0.307) | 2.0983 | 2.0979 | 5.4383 | 5.4383 |

Over all the bands, weighted by how near each level is to its edge, the root mean square miss is 0.2 meV. The series doesn't overshoot the calculated edges.

### Valleys and band edges

A valley is a minimum of a band's distance from the gap. Minima with a barrier of under 15 meV between them count as one valley, which is placed at a point of symmetry if it holds one, and its depth is that of its lowest point. These lie within 0.3 eV of their edge. Copies are those that symmetry makes, less any that are joined in that way, and more copies or bands hold more carriers at the same energy.

| Carriers | k | Depth (eV) | Copies | Bands |
| --- | --- | --- | --- | --- |
| holes | (0, 0.5, 0.5) | 0.000 | 1 | 1 |
| holes | (0, 0.217, 0) | 0.133 | 2 | 1 |
| electrons | (0, 0.5, 0) | 0.000 | 1 | 1 |
| electrons | (0.5, 0, 0.5) | 0.044 | 1 | 1 |

The highest valence band is 0.08 eV wide among the calculated points, and the lowest conduction band 0.31 eV.

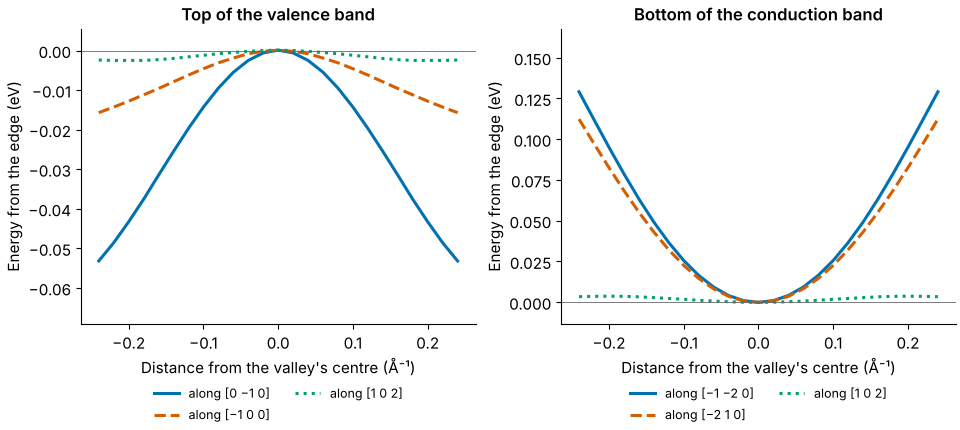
The interpolated bands of K3AgSe2O6 (S28) near each edge, in r²SCAN, along the three principal axes of that side's conductivity. Thick lines are the band at the edge, and thin ones any of the next three that come into view. The two panels have their own scales.

The band at the holes' edge, in eV from that edge, through k = (0, 0.5, 0.5):

| Distance (Å⁻¹) | Along [0 −1 0] | Along [−1 0 0] | Along [1 0 2] |
| --- | --- | --- | --- |
| −0.24 | −0.0532 | −0.0157 | −0.0024 |
| −0.22 | −0.0486 | −0.0143 | −0.0025 |
| −0.20 | −0.0433 | −0.0128 | −0.0025 |
| −0.18 | −0.0376 | −0.0112 | −0.0025 |
| −0.16 | −0.0315 | −0.0096 | −0.0023 |
| −0.14 | −0.0255 | −0.0079 | −0.0020 |
| −0.12 | −0.0197 | −0.0062 | −0.0016 |
| −0.10 | −0.0143 | −0.0046 | −0.0012 |
| −0.08 | −0.0095 | −0.0031 | −0.0008 |
| −0.06 | −0.0055 | −0.0019 | −0.0005 |
| −0.04 | −0.0025 | −0.0008 | −0.0002 |
| −0.02 | −0.0006 | −0.0002 | 0.0000 |
| 0.00 | 0.0001 | 0.0001 | 0.0001 |
| 0.02 | −0.0006 | −0.0002 | 0.0000 |
| 0.04 | −0.0025 | −0.0008 | −0.0002 |
| 0.06 | −0.0055 | −0.0019 | −0.0005 |
| 0.08 | −0.0095 | −0.0031 | −0.0008 |
| 0.10 | −0.0143 | −0.0046 | −0.0012 |
| 0.12 | −0.0197 | −0.0062 | −0.0016 |
| 0.14 | −0.0255 | −0.0079 | −0.0020 |
| 0.16 | −0.0315 | −0.0096 | −0.0023 |
| 0.18 | −0.0376 | −0.0112 | −0.0025 |
| 0.20 | −0.0433 | −0.0128 | −0.0025 |
| 0.22 | −0.0486 | −0.0143 | −0.0025 |
| 0.24 | −0.0532 | −0.0157 | −0.0024 |

Its rise is its mean move away from the gap at ±0.04 Å⁻¹, and a parabola has m/mₑ = 3.81 eV Å² × k² over that rise. These masses are the fitted series' at this one point, and the next section's average over all the warm carriers.

| Along | Rise (meV) | Mass (mₑ) |
| --- | --- | --- |
| [0 −1 0] | 2.60 | 2.3 |
| [−1 0 0] | 0.90 | 6.8 |
| [1 0 2] | 0.30 | 20 |

The band at the electrons' edge, in eV from that edge, through k = (0, 0.5, 0):

| Distance (Å⁻¹) | Along [−1 −2 0] | Along [−2 1 0] | Along [1 0 2] |
| --- | --- | --- | --- |
| −0.24 | 0.1291 | 0.1123 | 0.0034 |
| −0.22 | 0.1120 | 0.0973 | 0.0036 |
| −0.20 | 0.0951 | 0.0826 | 0.0037 |
| −0.18 | 0.0788 | 0.0685 | 0.0036 |
| −0.16 | 0.0634 | 0.0553 | 0.0033 |
| −0.14 | 0.0492 | 0.0431 | 0.0028 |
| −0.12 | 0.0366 | 0.0322 | 0.0023 |
| −0.10 | 0.0256 | 0.0226 | 0.0018 |
| −0.08 | 0.0165 | 0.0146 | 0.0012 |
| −0.06 | 0.0093 | 0.0082 | 0.0007 |
| −0.04 | 0.0041 | 0.0036 | 0.0003 |
| −0.02 | 0.0010 | 0.0008 | 0.0000 |
| 0.00 | −0.0001 | −0.0001 | −0.0001 |
| 0.02 | 0.0010 | 0.0008 | 0.0000 |
| 0.04 | 0.0041 | 0.0036 | 0.0003 |
| 0.06 | 0.0093 | 0.0082 | 0.0007 |
| 0.08 | 0.0165 | 0.0146 | 0.0012 |
| 0.10 | 0.0256 | 0.0226 | 0.0018 |
| 0.12 | 0.0366 | 0.0322 | 0.0023 |
| 0.14 | 0.0492 | 0.0431 | 0.0028 |
| 0.16 | 0.0634 | 0.0553 | 0.0033 |
| 0.18 | 0.0788 | 0.0685 | 0.0036 |
| 0.20 | 0.0951 | 0.0826 | 0.0037 |
| 0.22 | 0.1120 | 0.0973 | 0.0036 |
| 0.24 | 0.1291 | 0.1123 | 0.0034 |

Its rises and masses are found in the same way.

| Along | Rise (meV) | Mass (mₑ) |
| --- | --- | --- |
| [−1 −2 0] | 4.20 | 1.5 |
| [−2 1 0] | 3.70 | 1.6 |
| [1 0 2] | 0.40 | 15 |

### Effective masses

The mass that counts for conduction averages over every valley and band that the carriers occupy. With one time τ between collisions, σ = ne²τ/m, so the calculated σ/τ and n give the tensor 1/m without any knowledge of τ.

For holes at 300 K, BoltzTraP2 returned these densities and conductivities, with σ/τ in 10¹⁶ S/(m s):

| Fermi level into the band (eV) | Holes per cm³ | xx | xy | xz | yy | yz | zz |
| --- | --- | --- | --- | --- | --- | --- | --- |
| −0.290 | 1.11×10¹⁶ | 0.0011 | −0.0001 | 0.0000 | 0.0026 | 0.0000 | 0.0000 |
| −0.270 | 2.41×10¹⁶ | 0.0023 | −0.0001 | 0.0000 | 0.0056 | 0.0000 | 0.0001 |
| −0.250 | 5.23×10¹⁶ | 0.0051 | −0.0003 | 0.0000 | 0.0121 | 0.0000 | 0.0002 |
| −0.230 | 1.13×10¹⁷ | 0.0110 | −0.0007 | 0.0000 | 0.0262 | −0.0001 | 0.0004 |
| −0.210 | 2.46×10¹⁷ | 0.0239 | −0.0015 | 0.0000 | 0.0569 | −0.0002 | 0.0009 |
| −0.190 | 5.32×10¹⁷ | 0.0517 | −0.0032 | −0.0001 | 0.1233 | −0.0004 | 0.0019 |
| −0.170 | 1.15×10¹⁸ | 0.1121 | −0.0069 | −0.0002 | 0.2671 | −0.0008 | 0.0041 |
| −0.150 | 2.50×10¹⁸ | 0.2427 | −0.0149 | −0.0005 | 0.5783 | −0.0017 | 0.0090 |
| −0.130 | 5.41×10¹⁸ | 0.5251 | −0.0320 | −0.0010 | 1.2504 | −0.0038 | 0.0194 |
| −0.110 | 1.17×10¹⁹ | 1.1335 | −0.0678 | −0.0022 | 2.6953 | −0.0081 | 0.0418 |
| −0.090 | 2.52×10¹⁹ | 2.4353 | −0.1398 | −0.0047 | 5.7732 | −0.0172 | 0.0894 |
| −0.070 | 5.38×10¹⁹ | 5.1803 | −0.2713 | −0.0101 | 12.2002 | −0.0359 | 0.1887 |

Between those rows, the 1.0×10¹⁷ holes per cm³ of a net doping of 10¹⁷ have this σ/τ, in the same unit:

```
    0.009709    -0.000602    -0.000019
   -0.000602     0.023166    -0.000070
   -0.000019    -0.000070     0.000359
```

Dividing by ne²/mₑ = 0.2818, also in that unit, gives 1/m in 1/mₑ:

```
    0.03445    -0.00214    -0.00007
   -0.00214     0.08221    -0.00025
   -0.00007    -0.00025     0.00127
```

Its principal masses are 12 along [0 1 0], 29 along [1 0 0] and over 30 along [1 0 2]. The conductivity mass of grains side by side is their harmonic mean, 25.4 mₑ. The Fermi level lies 0.233 eV from the edge, inside the gap, where one parabolic band of free electrons would hold 3.03×10¹⁵ per cm³. The density-of-states mass is therefore (1.00×10¹⁷/3.03×10¹⁵)^(2/3) = 10.3 mₑ.

With four different tenths of the k-points left out of the fit, though never the two at the edges, the conductivity mass is 25.47, 25.96, 25.33 and 25.55. Its largest change, 0.52 mₑ, is taken as the error from the sampling.

For electrons at 300 K, BoltzTraP2 returned these densities and conductivities, with σ/τ in 10¹⁶ S/(m s):

| Fermi level into the band (eV) | Electrons per cm³ | xx | xy | xz | yy | yz | zz |
| --- | --- | --- | --- | --- | --- | --- | --- |
| −0.240 | 1.21×10¹⁶ | 0.0177 | 0.0010 | 0.0000 | 0.0198 | 0.0000 | 0.0001 |
| −0.220 | 2.62×10¹⁶ | 0.0384 | 0.0022 | 0.0001 | 0.0430 | 0.0000 | 0.0001 |
| −0.200 | 5.68×10¹⁶ | 0.0833 | 0.0047 | 0.0002 | 0.0932 | 0.0000 | 0.0003 |
| −0.180 | 1.23×10¹⁷ | 0.1804 | 0.0103 | 0.0005 | 0.2019 | 0.0000 | 0.0006 |
| −0.160 | 2.67×10¹⁷ | 0.3910 | 0.0223 | 0.0011 | 0.4375 | −0.0001 | 0.0013 |
| −0.140 | 5.78×10¹⁷ | 0.8466 | 0.0482 | 0.0023 | 0.9473 | −0.0002 | 0.0028 |
| −0.120 | 1.25×10¹⁸ | 1.8310 | 0.1043 | 0.0050 | 2.0489 | −0.0005 | 0.0060 |
| −0.100 | 2.70×10¹⁸ | 3.9500 | 0.2254 | 0.0108 | 4.4200 | −0.0011 | 0.0129 |
| −0.080 | 5.80×10¹⁸ | 8.4750 | 0.4851 | 0.0231 | 9.4837 | −0.0023 | 0.0274 |
| −0.060 | 1.23×10¹⁹ | 17.9797 | 1.0360 | 0.0489 | 20.1199 | −0.0049 | 0.0569 |
| −0.040 | 2.57×10¹⁹ | 37.2989 | 2.1784 | 0.1009 | 41.7409 | −0.0101 | 0.1127 |
| −0.020 | 5.16×10¹⁹ | 74.2845 | 4.4516 | 0.1993 | 83.1411 | −0.0199 | 0.2062 |
| 0.000 | 9.78×10¹⁹ | 138.6940 | 8.6915 | 0.3676 | 155.2830 | −0.0362 | 0.3359 |

Between those rows, the 1.0×10¹⁷ electrons per cm³ of a net doping of 10¹⁷ have this σ/τ, in the same unit:

```
    0.1465     0.0083     0.0004
    0.0083     0.1639     0.0000
    0.0004     0.0000     0.0005
```

Dividing by ne²/mₑ = 0.2818, also in that unit, gives 1/m in 1/mₑ:

```
    0.520     0.030     0.001
    0.030     0.582     0.000
    0.001     0.000     0.002
```

Its principal masses are 1.7 along [1 2 0], 2.0 along [2 −1 0] and over 30 along [1 0 2]. The conductivity mass of grains side by side is their harmonic mean, 2.72 mₑ. The Fermi level lies 0.185 eV from the edge, inside the gap, where one parabolic band of free electrons would hold 1.93×10¹⁶ per cm³. The density-of-states mass is therefore (1.00×10¹⁷/1.93×10¹⁶)^(2/3) = 3.00 mₑ.

With four different tenths of the k-points left out of the fit, though never the two at the edges, the conductivity mass is 2.716, 2.717, 2.718 and 2.717. Its largest change, 0.0032 mₑ, is taken as the error from the sampling. BoltzTraP2's four fits and sums, for both carriers, took 18 s on 4 CPUs (AMD EPYC).

Hotter carriers reach further from the edge, where a band is no longer a parabola and other valleys begin:

| Carriers | T (K) | Lightest | Middle | Heaviest | Conductivity mass | Density-of-states mass |
| --- | --- | --- | --- | --- | --- | --- |
| holes | 300 | 12.1 | 29.1 | over 30 | 25.4 | 10.3 |
| holes | 600 | 23.8 | over 30 | over 30 | over 30 | 7.89 |
| holes | 900 | 29.8 | over 30 | over 30 | over 30 | 6.41 |
| electrons | 300 | 1.68 | 1.97 | over 30 | 2.72 | 3.00 |
| electrons | 600 | 2.25 | 2.78 | over 30 | 3.73 | 2.96 |
| electrons | 900 | 3.01 | 3.84 | over 30 | 5.06 | 2.85 |

### The undoped crystal

A band holds carriers as N = 2(m kT/2πħ²)^(3/2) levels at its edge would, with m the density-of-states mass above. Heat then excites nᵢ = √(N_c N_v) exp(−E_g/2kT) of each kind. The gap is 3.303 + 2.821 = 6.124 eV, with the correction from the dielectric-dependent hybrid of r²SCAN, and is kept at its value for atoms at rest. Hybrids differ in how much exact exchange they mix in, and so in the gap. In the calculation of this polymorph's optics, HSE06 widens it by 4.381 − 3.268 = 1.113 eV. That would multiply nᵢ at 300 K by exp((2.821 − 1.113) eV/2kT), which is about 2.2×10¹⁴, and shows how uncertain nᵢ is.

| T (K) | N_c (per cm³) | N_v (per cm³) | E_g/2kT | nᵢ (per cm³) | Fermi level above the valence top (eV) |
| --- | --- | --- | --- | --- | --- |
| 300 | 1.30×10²⁰ | 8.28×10²⁰ | 118.45 | 1.19×10⁻³¹ | 3.086 |
| 600 | 3.61×10²⁰ | 1.57×10²¹ | 59.22 | 1.44×10⁻⁵ | 3.100 |
| 900 | 6.27×10²⁰ | 2.11×10²¹ | 39.48 | 8210 | 3.109 |

### The Hall effect

With one kind of carrier alone, a Hall measurement gives n/r in place of the carriers' density n. With one time between collisions, the factor r is 1 for a single parabolic band, and departs from it where bands are warped or where light and heavy carriers conduct together. The sums were taken on a mesh of 81×75×33. For each carrier, S is the sum of v²(−∂f/∂E) along an axis, in 1/mₑ, and A is that of the slopes times the band's curvature in the plane of two axes, in 1/mₑ². For a field along axis 3, r₃ = A₁₂/(S₁S₂), and likewise for the others. None is given where the carriers would have to move along an axis with a mass over 3, since they would hop. A time that changes with energy would raise r. The fit and these sums took 10 s on 16 CPUs (AMD EPYC).

For electrons, axes 1, 2 and 3 lie along [−1 −2 0], [−2 1 0] and [1 0 2].

| T (K) | Per cm³ | S₁ | S₂ | S₃ | A₂₃ | A₁₃ | A₁₂ | r₃ |
| --- | --- | --- | --- | --- | --- | --- | --- | --- |
| 300 | 10¹⁷ | 0.5936 | 0.5080 | 0.001714 | 8.944×10⁻⁴ | 0.001059 | 0.3062 | 1.02 |
| 300 | 10¹⁹ | 0.5919 | 0.5062 | 0.001649 | 8.547×10⁻⁴ | 0.001013 | 0.3043 | 1.02 |
| 300 | 10²⁰ | 0.5766 | 0.4895 | 0.001207 | 5.860×10⁻⁴ | 7.001×10⁻⁴ | 0.2870 | 1.02 |
| 600 | 10¹⁷ | 0.4445 | 0.3600 | 7.039×10⁻⁴ | 2.950×10⁻⁴ | 3.374×10⁻⁴ | 0.1781 | 1.11 |
| 600 | 10¹⁹ | 0.4430 | 0.3585 | 6.940×10⁻⁴ | 2.892×10⁻⁴ | 3.304×10⁻⁴ | 0.1769 | 1.11 |
| 600 | 10²⁰ | 0.4296 | 0.3453 | 6.152×10⁻⁴ | 2.427×10⁻⁴ | 2.740×10⁻⁴ | 0.1656 | 1.12 |
| 900 | 10¹⁷ | 0.3317 | 0.2608 | 4.296×10⁻⁴ | 1.485×10⁻⁴ | 1.577×10⁻⁴ | 0.1081 | 1.25 |
| 900 | 10¹⁹ | 0.3306 | 0.2597 | 4.262×10⁻⁴ | 1.466×10⁻⁴ | 1.554×10⁻⁴ | 0.1073 | 1.25 |
| 900 | 10²⁰ | 0.3205 | 0.2506 | 3.967×10⁻⁴ | 1.303×10⁻⁴ | 1.354×10⁻⁴ | 0.1005 | 1.25 |

### Limits

A mass's error bar is its largest change when a tenth of the k-points is left out of the fit. That covers the sampling alone, and not the functional or the model. Along [1 0 2] the electrons' mass is over 3, so their motion that way would be by hopping, and band transport's values along it aren't to be believed. Spin–orbit coupling is left out of S28, though heavy elements make up much of a band edge in the run that relaxed the cell, so that side's mass is uncertain. No Boltzmann mobility is given for holes. The holes' conductivity mass is over 3 electron masses, so they would go only about an atomic spacing between collisions, and band transport doesn't describe them. No Boltzmann mobility is given for electrons. It would need the static permittivity and the elastic constants of this cell from DFT. Whether the crystal can be doped is a question for its defects.

## Thermoelectric transport in K3AgSe2O6 (S28)

The bands are VASP's, in r²SCAN, with a Hubbard U where the polymorph has one.

The values are those of state S28, which stands for the polymorph. The bands, and any rates of scattering, are those of the calculation of the carriers.

### From the bands alone

The Seebeck coefficient S is the mean entropy that a carrier takes with it, over its charge. It depends on how the time between collisions changes with energy, and not on its size, so with few carriers, all of one kind, the bands nearly settle it. Rigid bands are filled to each doping. Two simple models show how much it hangs on the scattering: one time for all carriers, and a rate in proportion to the density of states, as sound waves give. σ/τ is the conductivity for each second of that one time. A mean S is tr(σS)/tr σ, in which each direction counts by its conductivity, so off-diagonal terms can put it outside the three entries shown. The second model's rate can turn the sign of S, which is that model's doing and no prediction. Where heat excites about as many carriers as the doping gives, electrons and holes cancel in S, which then hangs on the gap and on the ratio of their times.

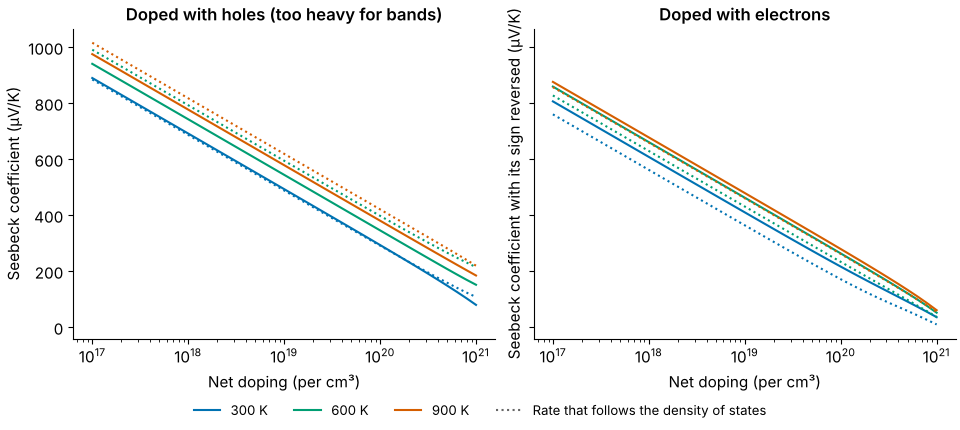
The Seebeck coefficient of K3AgSe2O6 (S28) from its bands alone, for grains side by side. Solid lines give every carrier the same time between collisions, and dotted ones a rate of scattering in proportion to the density of states. Where the carriers are too heavy for bands, the values are only formal.

With holes, which are too heavy for band transport, so that these are formal values, BoltzTraP2's sums give the following, with S in μV/K:

| T (K) | Net doping per cm³ | Fermi level into the band (eV) | S xx | S yy | S zz | Mean S | Mean S in the second model | σ/τ (S/(m s)) |
| --- | --- | --- | --- | --- | --- | --- | --- | --- |
| 300 | 10¹⁷ | −0.233 | +920 | +879 | +874 | +890 | +885 | 1.11×10¹⁴ |
| 300 | 3×10¹⁷ | −0.205 | +826 | +784 | +780 | +795 | +790 | 3.32×10¹⁴ |
| 300 | 10¹⁸ | −0.174 | +722 | +680 | +676 | +692 | +687 | 1.11×10¹⁵ |
| 300 | 3×10¹⁸ | −0.145 | +627 | +586 | +581 | +597 | +592 | 3.32×10¹⁵ |
| 300 | 10¹⁹ | −0.114 | +523 | +482 | +477 | +493 | +488 | 1.10×10¹⁶ |
| 300 | 3×10¹⁹ | −0.085 | +429 | +387 | +382 | +398 | +394 | 3.29×10¹⁶ |
| 300 | 10²⁰ | −0.053 | +324 | +281 | +277 | +294 | +291 | 1.07×10¹⁷ |
| 300 | 3×10²⁰ | −0.022 | +227 | +182 | +179 | +196 | +200 | 2.99×10¹⁷ |
| 300 | 10²¹ | +0.019 | +115 | +59 | +59 | +80 | +108 | 7.62×10¹⁷ |
| 600 | 10¹⁷ | −0.500 | +997 | +900 | +903 | +941 | +991 | 6.82×10¹³ |
| 600 | 3×10¹⁷ | −0.443 | +903 | +805 | +817 | +846 | +897 | 2.05×10¹⁴ |
| 600 | 10¹⁸ | −0.381 | +799 | +702 | +715 | +743 | +793 | 6.82×10¹⁴ |
| 600 | 3×10¹⁸ | −0.324 | +704 | +607 | +621 | +648 | +698 | 2.05×10¹⁵ |
| 600 | 10¹⁹ | −0.261 | +601 | +503 | +517 | +544 | +595 | 6.81×10¹⁵ |
| 600 | 3×10¹⁹ | −0.204 | +506 | +408 | +422 | +450 | +500 | 2.03×10¹⁶ |
| 600 | 10²⁰ | −0.141 | +403 | +303 | +318 | +346 | +398 | 6.68×10¹⁶ |
| 600 | 3×10²⁰ | −0.080 | +310 | +205 | +222 | +251 | +307 | 1.92×10¹⁷ |
| 600 | 10²¹ | −0.004 | +214 | +88 | +119 | +152 | +215 | 5.56×10¹⁷ |
| 900 | 10¹⁷ | −0.772 | +1019 | +923 | +1046 | +975 | +1016 | 5.77×10¹³ |
| 900 | 3×10¹⁷ | −0.687 | +924 | +828 | +954 | +881 | +921 | 1.73×10¹⁴ |
| 900 | 10¹⁸ | −0.594 | +821 | +724 | +852 | +777 | +818 | 5.77×10¹⁴ |
| 900 | 3×10¹⁸ | −0.509 | +726 | +630 | +758 | +682 | +723 | 1.73×10¹⁵ |
| 900 | 10¹⁹ | −0.415 | +622 | +526 | +654 | +579 | +619 | 5.76×10¹⁵ |
| 900 | 3×10¹⁹ | −0.329 | +528 | +431 | +560 | +484 | +525 | 1.72×10¹⁶ |
| 900 | 10²⁰ | −0.235 | +424 | +327 | +460 | +380 | +421 | 5.71×10¹⁶ |
| 900 | 3×10²⁰ | −0.145 | +329 | +230 | +373 | +286 | +326 | 1.67×10¹⁷ |
| 900 | 10²¹ | −0.034 | +222 | +122 | +306 | +185 | +220 | 5.23×10¹⁷ |

With four different tenths of the k-points left out of the fit, the mean S at 300 K and 10¹⁹ holes per cm³ is +493.2, +492.1, +493.1 and +492.9.

With electrons, BoltzTraP2's sums give the following, with S in μV/K:

| T (K) | Net doping per cm³ | Fermi level into the band (eV) | S xx | S yy | S zz | Mean S | Mean S in the second model | σ/τ (S/(m s)) |
| --- | --- | --- | --- | --- | --- | --- | --- | --- |
| 300 | 10¹⁷ | −0.185 | −806 | −807 | −718 | −806 | −760 | 1.04×10¹⁵ |
| 300 | 3×10¹⁷ | −0.157 | −711 | −712 | −624 | −712 | −666 | 3.11×10¹⁵ |
| 300 | 10¹⁸ | −0.126 | −608 | −609 | −520 | −608 | −562 | 1.04×10¹⁶ |
| 300 | 3×10¹⁸ | −0.097 | −513 | −514 | −426 | −514 | −467 | 3.11×10¹⁶ |
| 300 | 10¹⁹ | −0.066 | −410 | −411 | −323 | −410 | −364 | 1.03×10¹⁷ |
| 300 | 3×10¹⁹ | −0.036 | −316 | −317 | −230 | −317 | −271 | 3.08×10¹⁷ |
| 300 | 10²⁰ | +0.001 | −216 | −217 | −135 | −216 | −171 | 1.00×10¹⁸ |
| 300 | 3×10²⁰ | +0.043 | −128 | −131 | −68 | −130 | −91 | 2.80×10¹⁸ |
| 300 | 10²¹ | +0.116 | −32 | −38 | −26 | −36 | −10 | 6.79×10¹⁸ |
| 600 | 10¹⁷ | −0.424 | −858 | −860 | −808 | −859 | −828 | 7.56×10¹⁴ |
| 600 | 3×10¹⁷ | −0.367 | −763 | −766 | −713 | −765 | −733 | 2.27×10¹⁵ |
| 600 | 10¹⁸ | −0.304 | −659 | −662 | −610 | −661 | −629 | 7.56×10¹⁵ |
| 600 | 3×10¹⁸ | −0.248 | −564 | −567 | −515 | −566 | −535 | 2.27×10¹⁶ |
| 600 | 10¹⁹ | −0.185 | −461 | −464 | −412 | −463 | −431 | 7.53×10¹⁶ |
| 600 | 3×10¹⁹ | −0.127 | −366 | −369 | −318 | −368 | −337 | 2.24×10¹⁷ |
| 600 | 10²⁰ | −0.061 | −262 | −265 | −217 | −264 | −233 | 7.28×10¹⁷ |
| 600 | 3×10²⁰ | +0.006 | −165 | −168 | −129 | −167 | −140 | 2.02×10¹⁸ |
| 600 | 10²¹ | +0.102 | −49 | −53 | −39 | −52 | −37 | 4.87×10¹⁸ |
| 900 | 10¹⁷ | −0.678 | −875 | −877 | −847 | −876 | −857 | 5.57×10¹⁴ |
| 900 | 3×10¹⁷ | −0.593 | −780 | −782 | −752 | −782 | −763 | 1.67×10¹⁵ |
| 900 | 10¹⁸ | −0.499 | −677 | −678 | −649 | −678 | −659 | 5.57×10¹⁵ |
| 900 | 3×10¹⁸ | −0.414 | −582 | −584 | −554 | −583 | −564 | 1.67×10¹⁶ |
| 900 | 10¹⁹ | −0.320 | −478 | −480 | −451 | −479 | −461 | 5.55×10¹⁶ |
| 900 | 3×10¹⁹ | −0.234 | −383 | −385 | −356 | −384 | −366 | 1.65×10¹⁷ |
| 900 | 10²⁰ | −0.138 | −278 | −280 | −253 | −279 | −262 | 5.37×10¹⁷ |
| 900 | 3×10²⁰ | −0.043 | −180 | −181 | −159 | −181 | −166 | 1.49×10¹⁸ |
| 900 | 10²¹ | +0.086 | −60 | −61 | −54 | −61 | −55 | 3.65×10¹⁸ |

With four different tenths of the k-points left out of the fit, the mean S at 300 K and 10¹⁹ electrons per cm³ is −410.0, −410.2, −410.1 and −410.2.

### Limits

The error bar on a Seebeck coefficient from the bands alone is its largest change when a tenth of the k-points is left out of the fit. That covers the sampling alone, and not the functional or the model. Along [1 0 2] the electrons' mass is over 3, so their motion that way would be by hopping, and band transport's values along it aren't to be believed. Spin–orbit coupling is left out of S28, though heavy elements make up much of a band edge in the run that relaxed the cell, so that side's mass is uncertain. No power factor is given for holes. The holes' conductivity mass is over 3 electron masses, so they would go only about an atomic spacing between collisions, and band transport doesn't describe them. No power factor is given for electrons. It would need the static permittivity and the elastic constants of this cell from DFT. The holes are so heavy that they may hop, and the Seebeck coefficient of a band then doesn't apply. The bands are taken as rigid, and as they are at 0 K. Whether the crystal can be doped so far, or survives these temperatures, isn't decided here.
